# Simulated properties of Sr6Eu3Mn2CoCl24, polymorph F1 (part 3 of 3)

The nominal charges in Sr6Eu3Mn2CoCl24 are Sr +2, Eu +2, Mn +2, Co +2 and Cl -1. A structure search gave the polymorphs and their orderings their names. “The learned potential” is the interatomic potential of that search. PET-MAD and PET-OMat are open learned potentials, and are named wherever they're used. Our DFT code, like VASP, is a plane-wave DFT code. These logs supplement a report on the compound, whose other calculations supply the inputs that aren't derived here.

F1-1, one ordering of polymorph F1, as partly relaxed in r²SCAN+rVV10 with no U, in fractional coordinates:
P1; a 6.844, b 8.472, c 18.026, α 82.2, β 79.3, γ 66.8
Sr 0.020 0.096 0.854
Sr 0.661 0.703 0.940
Sr 0.650 0.454 0.209
Sr 0.315 0.040 0.298
Sr 0.988 0.867 0.120
Sr 0.324 0.285 0.034
Eu 0.289 0.833 0.564
Eu 0.983 0.623 0.385
Eu 0.643 0.211 0.477
Mn 0.012 0.452 0.621
Mn 0.410 0.467 0.797
Co 0.649 0.954 0.709
Cl 0.244 0.002 0.986
Cl 0.072 0.154 0.168
Cl 0.392 0.180 0.773
Cl 0.101 0.450 0.897
Cl 0.886 0.344 0.340
Cl 0.812 0.449 0.517
Cl 0.904 0.567 0.080
Cl 0.733 0.754 0.255
Cl 0.673 0.741 0.636
Cl 0.388 0.760 0.819
Cl 0.572 0.901 0.435
Cl 0.304 0.162 0.591
Cl 0.263 0.545 0.501
Cl 0.224 0.577 0.681
Cl 0.237 0.738 0.257
Cl 0.050 0.942 0.428
Cl 0.856 0.861 0.805
Cl 0.754 0.977 0.992
Cl 0.856 0.056 0.611
Cl 0.815 0.350 0.733
Cl 0.567 0.166 0.165
Cl 0.396 0.321 0.347
Cl 0.619 0.375 0.912
Cl 0.401 0.587 0.076
Sr has 8 Cl at 2.90–3.47 Å; Eu has 7 or 8 Cl at 2.85–3.13 Å; Mn has 6 Cl at 2.46–2.74 Å; Co has 4 Cl at 2.30–2.34 Å.
By those neighbours, the Sr polyhedra share edges with one another and form sheets; the Eu polyhedra share corners and edges with one another and form sheets; the Mn polyhedra share corners with one another and form chains; no two Co share an anion. All the bonds between cations and anions together form a three-dimensional network.

A calculation below may use another cell or other axes, or relax the structure again.

## Field gradients and hyperfine fields at the nuclei of Sr6Eu3Mn2CoCl24, polymorph F1

A nucleus with a spin above 1/2 isn't spherical, so its energy depends on its direction in the gradient of the electric field at its site. That gradient is a traceless tensor, zero at a cubic site, and comes mostly from the atom's own p and d electrons close to the nucleus. It is therefore a sensitive mark of how a site is bonded. Its principal values are ordered so that |Vxx| ≤ |Vyy| ≤ |Vzz|, and it is described by Vzz and the asymmetry η = |Vxx − Vyy|/|Vzz|. The sign of Vzz means little where η is near 1.

VASP finds the tensor from the all-electron density that the PAW method rebuilds inside each atom. The structures are held as they were relaxed in r²SCAN+rVV10, and the dispersion term, which hardly touches the density, is left out here. Each run is made in r²SCAN+U and again in LAK, a meta-GGA of another design, and the difference is the error bar. Each functional has its own zero of total energy, so the two energies can't be compared. The bar shows how far a value hangs on the functional, and leaves out the error of the structure, vibrations and spin–orbit coupling. Like atoms' values are averaged. A gradient under 0.005×10²¹ V/m² gets no η or coupling, as all of it could be numerical noise.

The coupling C_Q = eQVzz/h sets the levels of H = h C_Q [3Iz² − I(I + 1) + η(Ix² − Iy²)]/(4I(2I − 1)), whose transitions in no magnetic field are the lines of quadrupole resonance. Nuclear constants, which are inputs: ³⁵Cl, spin 3/2, Q = -81.7 mb; ⁵⁵Mn, spin 5/2, Q = 330 mb; ⁵⁹Co, spin 7/2, Q = 420 mb; ⁸⁷Sr, spin 9/2, Q = 305 mb.

In a magnet, the spin density at and around a nucleus gives it a field. The contact part has a share from the valence electrons and one from the core, which their exchange polarises. VASP estimates the core's share afterwards, and in PBE whatever the valence's functional. The field at an ion with a large moment also hangs strongly on how exchange is treated, so it is far less sure than the change between two meta-GGAs says. The core here is only what the PAW file freezes, so a semicore s shell that the file treats as valence counts in the valence share. The two shares have opposite signs at an ion with a large moment. The dipolar part, from the spin density round the nucleus, is a traceless tensor, of which the principal value of largest size is given. The orbital part is left out.

Orderings of polymorph F1: F1-161, P1, 36 atoms, standing for orderings with 64% of the polymorph's weight at 300 K; F1-1, P1, 36 atoms, standing for orderings with 22% of the polymorph's weight at 300 K.

Spins in F1-161 are parallel (ferromagnetic), as relaxed, which need not be the lowest order, though one or more runs here ended with 34 μB in the cell, where the relaxation had 33.3; in F1-1 are parallel (ferromagnetic), as relaxed, which need not be the lowest order, though one or more runs here ended with 34 μB in the cell, where the relaxation had 33.2; in EuCl2 are parallel (ferromagnetic), as relaxed, which need not be the lowest order; in MnCl2 are parallel (ferromagnetic), as relaxed, which need not be the lowest order; in CoCl2 are parallel (ferromagnetic), as relaxed, which need not be the lowest order. U − J is 3 eV on Mn (set by half of HSE06's gap in polymorph F3), 3 eV on Co (set by half of HSE06's gap in polymorph F3) and 4.1 eV on Eu (set by HSE06's gap in polymorph F3), in r²SCAN and LAK alike. The orbitals' filling isn't controlled, so a shell that can be filled in several ways need not be in the lowest, or in the same one in every run.

For reference, SrCl2, EuCl2, MnCl2 and CoCl2 are relaxed in r²SCAN+rVV10 with no U and put through the same calculation. They made up the lowest mixture of competing phases at 0 K in the learned potential of the structure search. DFT may favour another mixture, so a sample that split could hold other phases, with other spectra.

Values at Eu are in VASP's tables but aren't used, since they hang on shells that this calculation treats poorly.

### Sr6Eu3Mn2CoCl24, polymorph F1, ordering F1-161

Within 0.02 Å its space group is P1, and its cell of 36 atoms has these vectors in Å, which fix x, y and z: a₁ = (6.8547, -0.0022, 0.0012); a₂ = (3.4227, 7.7910, 0.0072); a₃ = (3.4179, 1.1639, 17.6667). Each atom's number in VASP's tables for this cell (a supercell has its own), its site and its fractional coordinates are:

```
  1 Cl1   0.24794 0.02719 0.00722
  2 Cl2   0.14682 0.13772 0.19469
  3 Cl3   0.27518 0.23876 0.74740
  4 Cl4   0.09508 0.43532 0.91732
  5 Cl5   0.77641 0.42740 0.31912
  6 Cl6   0.75678 0.44914 0.50091
  7 Cl7   0.89929 0.54716 0.10167
  8 Cl8   0.61206 0.82101 0.22561
  9 Cl9   0.60815 0.67120 0.65853
 10 Cl10  0.43341 0.82946 0.83410
 11 Cl11  0.70801 0.83253 0.40901
 12 Cl12  0.43467 0.08808 0.57109
 13 Cl13  0.20980 0.53157 0.48465
 14 Cl14  0.11299 0.64752 0.66458
 15 Cl15  0.19146 0.64883 0.26768
 16 Cl16  0.14774 0.93857 0.39102
 17 Cl17  0.92799 0.84625 0.83105
 18 Cl18  0.76092 0.99561 0.01385
 19 Cl19  0.95148 0.05251 0.57813
 20 Cl20  0.76181 0.25709 0.74424
 21 Cl21  0.61689 0.24251 0.17877
 22 Cl22  0.32560 0.25455 0.36195
 23 Cl23  0.59816 0.41410 0.92297
 24 Cl24  0.37975 0.62659 0.08665
 25 Mn1   0.59427 0.53164 0.20420
 26 Mn2   0.99818 0.54391 0.38059
 27 Co1   0.34788 0.03857 0.29280
 28 Sr1   0.01157 0.13181 0.87947
 29 Sr2   0.67440 0.71634 0.96590
 30 Sr3   0.98262 0.90497 0.14729
 31 Sr4   0.34117 0.29721 0.06056
 32 Sr5   0.36613 0.78082 0.52423
 33 Sr6   0.70538 0.17031 0.43772
 34 Eu1   0.02426 0.36721 0.61769
 35 Eu2   0.35229 0.54273 0.79109
 36 Eu3   0.68851 0.95292 0.70289
```

| Site | Atoms in the cell | Neighbours (within 1.2 times either atom's nearest, as they are or scaled by covalent radii, with no atom but hydrogen between; a cation among anions lists only those) |
| --- | --- | --- |
| Cl1 | 1 | 4 Sr at 2.90–3.14 Å; 5 Cl at 3.34–3.52 Å |
| Cl2 | 1 | 1 Co at 2.31 Å; 2 Sr at 2.92–2.97 Å |
| Cl3 | 1 | 3 Eu at 2.95–3.07 Å; 1 Sr at 2.98 Å; 6 Cl at 3.39–3.47 Å |
| Cl4 | 1 | 1 Eu at 2.89 Å; 3 Sr at 2.98–3.18 Å; 6 Cl at 3.40–3.47 Å |
| Cl5 | 1 | 2 Mn at 2.50–2.58 Å; 1 Sr at 2.96 Å |
| Cl6 | 1 | 1 Mn at 2.71 Å; 1 Eu at 2.88 Å; 2 Sr at 2.93–3.02 Å; 2 Cl at 3.30–3.39 Å |
| Cl7 | 1 | 1 Mn at 2.55 Å; 2 Sr at 2.94–3.02 Å; 1 Cl at 3.45 Å |
| Cl8 | 1 | 1 Co at 2.29 Å; 1 Mn at 2.60 Å; 1 Sr at 2.96 Å |
| Cl9 | 1 | 3 Eu at 2.91–3.04 Å; 1 Sr at 3.03 Å; 6 Cl at 3.39–3.50 Å |
| Cl10 | 1 | 2 Eu at 2.94–3.00 Å; 2 Sr at 2.98–3.06 Å; 6 Cl at 3.42–3.52 Å |
| Cl11 | 1 | 1 Mn at 2.51 Å; 2 Sr at 2.96–2.98 Å |
| Cl12 | 1 | 2 Eu at 2.92–3.04 Å; 2 Sr at 2.93–3.08 Å; 4 Cl at 3.41–3.50 Å |
| Cl13 | 1 | 1 Mn at 2.55 Å; 1 Sr at 2.95 Å; 1 Eu at 2.95 Å; 1 Cl at 3.39 Å |
| Cl14 | 1 | 3 Eu at 2.89–3.06 Å; 1 Sr at 3.14 Å; 6 Cl at 3.39–3.46 Å |
| Cl15 | 1 | 2 Mn at 2.48–2.61 Å; 1 Sr at 2.98 Å |
| Cl16 | 1 | 1 Co at 2.31 Å; 2 Sr at 2.91–2.95 Å |
| Cl17 | 1 | 2 Eu at 2.92–3.05 Å; 2 Sr at 2.98–3.06 Å; 6 Cl at 3.42–3.51 Å |
| Cl18 | 1 | 4 Sr at 2.94–3.07 Å; 3 Cl at 3.43–3.51 Å |
| Cl19 | 1 | 2 Eu at 2.86–3.11 Å; 2 Sr at 2.94–3.14 Å; 5 Cl at 3.30–3.46 Å |
| Cl20 | 1 | 3 Eu at 2.92–3.04 Å; 1 Sr at 3.07 Å; 6 Cl at 3.39–3.47 Å |
| Cl21 | 1 | 1 Mn at 2.50 Å; 2 Sr at 2.98–3.00 Å |
| Cl22 | 1 | 1 Co at 2.30 Å; 1 Mn at 2.59 Å; 1 Sr at 2.96 Å |
| Cl23 | 1 | 3 Sr at 2.93–3.05 Å; 1 Eu at 3.00 Å; 5 Cl at 3.40–3.50 Å |
| Cl24 | 1 | 1 Mn at 2.66 Å; 3 Sr at 2.92–3.02 Å; 2 Cl at 3.34–3.44 Å |
| Mn1 | 1 | 6 Cl at 2.50–2.66 Å |
| Mn2 | 1 | 6 Cl at 2.48–2.71 Å |
| Co1 | 1 | 4 Cl at 2.29–2.31 Å |
| Sr1 | 1 | 8 Cl at 2.90–3.07 Å |
| Sr2 | 1 | 8 Cl at 2.92–3.10 Å |
| Sr3 | 1 | 7 Cl at 2.92–3.14 Å |
| Sr4 | 1 | 8 Cl at 2.94–3.18 Å |
| Sr5 | 1 | 8 Cl at 2.94–3.14 Å |
| Sr6 | 1 | 7 Cl at 2.91–3.14 Å |
| Eu1 | 1 | 8 Cl at 2.88–3.11 Å |
| Eu2 | 1 | 8 Cl at 2.89–3.07 Å |
| Eu3 | 1 | 8 Cl at 2.86–3.06 Å |

The main run is in r²SCAN+U, on a 4×3×2 mesh of k-points. Its settings, its last cycles and its gradients are:

```
ENCUT = 600
LASPH = True
EDIFF = 7.2e-06
ISMEAR = 0
SIGMA = 0.03
ISPIN = 2
LDAU = True
LDAUL = -1 2 2 -1 3
LDAUU = 0.0 3.0 3.0 0.0 4.1
METAGGA = R2SCAN
LEFG = True
LHYPERFINE = True
NGYROMAG = 1 1 1 1 1

       N       E                     dE             d eps       ncg     rms          rms(c)
DAV:  27    -0.513287261748E+03   -0.13341E-04   -0.54154E-04 23085   0.131E-01    0.121E-01
DAV:  28    -0.513287267505E+03   -0.57565E-05   -0.14033E-04 20325   0.491E-02    0.128E-01
DAV:  29    -0.513287272596E+03   -0.50915E-05   -0.61090E-05 14955   0.332E-02
   1 F= -.51328727E+03 E0= -.51328727E+03  d E =-.131321E-37  mag=    34.0001

Electric field gradients (V/A^2)
---------------------------------------------------------------------
 ion       V_xx      V_yy      V_zz      V_xy      V_xz      V_yz
---------------------------------------------------------------------
   1      -1.732    -3.789     5.521    -2.075    -2.949     8.179
   2       4.178   -37.027    32.849    16.984    51.057   -33.483
   3      -1.680    -0.476     2.156    -1.045     0.604     1.287
   4      -3.347     2.303     1.044     0.748     1.946     2.944
   5      26.861   -34.200     7.339    24.680    54.976   -28.404
   6       7.560   -12.950     5.391    -1.366   -21.116     6.246
   7      13.479   -21.790     8.311    -5.725   -32.111    -8.516
   8      -8.346    43.884   -35.538    16.539   -32.704    65.191
   9      -4.900     1.297     3.603    -1.509    -0.923    -3.739
  10      -4.738     1.696     3.042     0.264    -0.279     0.440
  11     -17.972    43.335   -25.364   -20.031   -13.836    16.019
  12      -9.225     3.583     5.643     0.851    -0.760     0.579
  13      13.692   -23.955    10.263     7.993    31.908    -8.088
  14      -0.376     0.518    -0.141    -0.333    -2.943     3.236
  15      26.937   -33.471     6.534   -23.957   -54.588   -29.310
  16       4.550   -37.765    33.215   -17.067   -51.783   -34.256
  17      -3.294    -0.182     3.475    -0.374     0.218     1.188
  18     -11.432     4.742     6.690    -1.949     0.602     0.479
  19       0.533    -6.654     6.121     3.308     3.082     8.674
  20      -3.893     1.615     2.278     0.638     0.107     0.249
  21     -17.579    43.027   -25.449    21.264    13.111    13.999
  22      -8.929    42.762   -33.834   -17.843    33.588    66.029
  23      -7.569     2.723     4.846     1.385     0.728    -3.676
  24       6.608   -11.601     4.992     0.149    23.065     4.907
  25      -0.555     3.877    -3.322    -7.276    -5.015    -2.884
  26      -1.451     4.407    -2.956     5.848     3.204    -4.432
  27      39.117     7.670   -46.787     0.674     0.057    -4.883
  28       1.507    -0.471    -1.036     4.135    -6.785    -2.786
  29       0.766     0.702    -1.468    -3.442     3.801     1.266
  30      -9.448    -2.938    12.385    16.544    -3.719     9.180
  31      -5.943    -1.855     7.798    -7.063     1.587    -5.678
  32      -8.118     2.749     5.368     9.855     0.005    -2.337
  33      -9.543    -3.611    13.155   -16.625     5.320     8.284
  34      -3.899    12.959    -9.060     5.222    -4.453    14.074
  35       2.289    13.282   -15.572     1.117    -2.368     8.863
  36      -0.044     6.828    -6.785   -11.786    14.307     2.514
```

For an error bar it is repeated in LAK+U, on a 4×3×2 mesh of k-points. Its settings, its last cycles and its gradients are:

```
ENCUT = 600
LASPH = True
EDIFF = 1.08e-05
ISMEAR = 0
SIGMA = 0.03
ISPIN = 2
LDAU = True
LDAUL = -1 2 2 -1 3
LDAUU = 0.0 3.0 3.0 0.0 4.1
METAGGA = LAK
LEFG = True
LHYPERFINE = True
NGYROMAG = 1 1 1 1 1

       N       E                     dE             d eps       ncg     rms          rms(c)
DAV:  42     0.132860624979E+03   -0.23285E-04   -0.52724E-05 10920   0.596E-02    0.201E-02
DAV:  43     0.132860606850E+03   -0.18129E-04   -0.49418E-05 10245   0.494E-02    0.194E-02
DAV:  44     0.132860599892E+03   -0.69582E-05   -0.42745E-05 10485   0.289E-02
   1 F= 0.13286060E+03 E0= 0.13286060E+03  d E =-.795216E-26  mag=    34.0000

Electric field gradients (V/A^2)
---------------------------------------------------------------------
 ion       V_xx      V_yy      V_zz      V_xy      V_xz      V_yz
---------------------------------------------------------------------
   1      -1.682    -3.743     5.426    -2.545    -4.174     8.289
   2       3.352   -34.235    30.883    17.101    47.088   -31.292
   3      -1.670    -0.588     2.258    -0.678     0.705     1.308
   4      -3.427     2.398     1.029     0.761     3.283     3.011
   5      26.297   -30.965     4.668    23.196    50.416   -26.271
   6       8.394   -12.615     4.221    -1.926   -21.238     6.267
   7      12.456   -19.956     7.500    -3.515   -29.179    -9.111
   8      -6.935    39.320   -32.384    15.959   -30.149    61.265
   9      -4.729     0.900     3.829    -2.042    -0.943    -4.270
  10      -4.821     1.780     3.041    -0.251    -0.287     0.532
  11     -17.228    39.669   -22.441   -18.211   -12.771    15.105
  12      -9.363     4.295     5.068     1.889    -0.404     0.233
  13      13.070   -22.003     8.933     5.622    29.227    -8.439
  14      -0.211     0.325    -0.114    -0.322    -4.157     3.103
  15      26.331   -30.212     3.881   -22.554   -49.972   -27.238
  16       3.792   -34.954    31.162   -17.126   -47.867   -31.982
  17      -3.455    -0.206     3.661    -0.305    -0.436     1.197
  18     -11.776     5.402     6.373    -2.550    -0.022     0.056
  19       0.714    -6.907     6.193     3.513     4.315     8.602
  20      -3.958     1.362     2.595     0.632     0.750     0.025
  21     -16.813    39.356   -22.543    19.331    12.244    13.226
  22      -7.447    38.246   -30.799   -17.188    30.933    62.121
  23      -7.585     2.730     4.855     2.090     0.588    -3.920
  24       7.307   -11.191     3.885     0.770    23.031     5.059
  25      -0.289     3.551    -3.262    -6.993    -4.778    -2.818
  26      -1.222     4.151    -2.929     5.600     2.988    -4.326
  27      39.300     6.803   -46.103     0.916    -0.248    -5.809
  28       1.221    -0.341    -0.880     3.941    -6.307    -2.436
  29       0.297     0.842    -1.140    -3.229     3.523     1.092
  30      -7.749    -2.788    10.538    14.365    -3.545     7.650
  31      -5.163    -1.809     6.973    -6.345     1.552    -5.466
  32      -7.009     2.348     4.661     8.889    -0.143    -2.442
  33      -7.873    -3.503    11.376   -14.375     5.060     6.918
  34      -4.706    14.855   -10.149     6.037    -4.889    15.413
  35       2.503    14.463   -16.966     1.189    -2.625     9.671
  36      -0.213     7.857    -7.644   -13.073    15.559     2.903
```

In r²SCAN, every nucleus was given a gyromagnetic ratio of 1 MHz/T, so a coupling in MHz, times half of the cell's moment of 34.000 μB, is a field in tesla.

```
Fermi contact (isotropic) hyperfine coupling parameter (MHz)
 -------------------------------------------------------------
  ion      A_pw      A_1PS     A_1AE     A_1c      A_tot
 -------------------------------------------------------------
   1      -0.000    -0.000     0.004    -0.000     0.004
   2      -0.006    -0.006     0.200    -0.008     0.200
   3       0.003     0.003    -0.050     0.004    -0.050
   4       0.001     0.001    -0.028     0.002    -0.028
   5      -0.004    -0.004     0.398    -0.003     0.398
   6      -0.001    -0.001     0.134    -0.001     0.134
   7      -0.003    -0.003     0.202    -0.003     0.202
   8      -0.007    -0.006     0.400    -0.006     0.399
   9       0.003     0.003    -0.053     0.004    -0.053
  10       0.002     0.002    -0.041     0.003    -0.041
  11      -0.004    -0.004     0.234    -0.003     0.234
  12       0.002     0.002    -0.039     0.003    -0.039
  13      -0.002    -0.002     0.180    -0.001     0.180
  14       0.003     0.003    -0.059     0.004    -0.059
  15      -0.005    -0.004     0.400    -0.003     0.400
  16      -0.007    -0.006     0.199    -0.008     0.199
  17       0.002     0.002    -0.038     0.003    -0.038
  18      -0.000    -0.000     0.002    -0.000     0.002
  19       0.002     0.002    -0.037     0.003    -0.036
  20       0.003     0.003    -0.064     0.004    -0.064
  21      -0.004    -0.004     0.238    -0.004     0.237
  22      -0.007    -0.006     0.400    -0.007     0.400
  23       0.001     0.001    -0.014     0.001    -0.014
  24      -0.003    -0.002     0.175    -0.002     0.175
  25       3.487     3.487     3.892    -5.786     3.891
  26       3.485     3.486     3.898    -5.784     3.898
  27       2.782     2.783     3.010    -4.317     3.009
  28       0.000     0.000     0.019     0.000     0.019
  29       0.000     0.000     0.019     0.000     0.019
  30       0.001     0.001     0.061     0.000     0.061
  31       0.000     0.000     0.038     0.000     0.038
  32       0.001     0.000     0.051     0.000     0.051
  33       0.001     0.001     0.069     0.000     0.069
  34       5.825     5.829    30.872   -19.516    30.868
  35       5.826     5.830    30.839   -19.519    30.835
  36       5.825     5.829    30.850   -19.518    30.846

Dipolar hyperfine coupling parameters (MHz)
 ---------------------------------------------------------------------
  ion      A_xx      A_yy      A_zz      A_xy      A_xz      A_yz
 ---------------------------------------------------------------------
   1      -0.009    -0.003     0.013     0.000    -0.001     0.001
   2       0.002    -0.020     0.018    -0.031     0.067    -0.026
   3       0.005     0.008    -0.014    -0.000     0.003     0.001
   4      -0.003    -0.008     0.011    -0.000    -0.003    -0.000
   5       0.014    -0.019     0.005     0.000     0.026     0.004
   6       0.002    -0.027     0.025     0.009    -0.034    -0.015
   7       0.004    -0.027     0.023    -0.002    -0.030     0.004
   8      -0.016     0.046    -0.031    -0.004    -0.007     0.042
   9       0.005     0.007    -0.012     0.001    -0.004     0.003
  10       0.001     0.001    -0.002     0.004    -0.003    -0.001
  11      -0.006     0.017    -0.011    -0.029     0.019    -0.001
  12       0.001     0.003    -0.004    -0.005     0.004    -0.000
  13       0.006    -0.025     0.019     0.003     0.027     0.002
  14       0.006     0.007    -0.013    -0.002     0.004     0.004
  15       0.014    -0.018     0.005    -0.001    -0.027     0.005
  16       0.003    -0.020     0.017     0.033    -0.070    -0.026
  17       0.001     0.003    -0.005    -0.004     0.002     0.000
  18      -0.008    -0.003     0.012    -0.000    -0.000     0.000
  19      -0.001     0.007    -0.006     0.005    -0.003     0.001
  20       0.007     0.008    -0.015     0.002    -0.003     0.003
  21      -0.005     0.014    -0.009     0.029    -0.019    -0.002
  22      -0.018     0.044    -0.026     0.002     0.008     0.044
  23      -0.004    -0.008     0.012    -0.001     0.004    -0.001
  24      -0.006    -0.027     0.033    -0.008     0.037    -0.014
  25       0.003    -0.010     0.007     0.010     0.006     0.006
  26       0.002    -0.012     0.010    -0.009    -0.003     0.006
  27       0.036     0.094    -0.130     0.001     0.002     0.133
  28      -0.002     0.000     0.002    -0.000    -0.000    -0.000
  29      -0.006    -0.011     0.017     0.000    -0.000    -0.001
  30      -0.001     0.000     0.001    -0.001    -0.001    -0.002
  31      -0.005    -0.008     0.013     0.000     0.001    -0.000
  32       0.002    -0.000    -0.002    -0.000    -0.001     0.001
  33       0.001    -0.001    -0.001     0.001     0.001    -0.002
  34       0.004     0.004    -0.008     0.001     0.000     0.000
  35       0.007     0.003    -0.010    -0.000     0.000     0.002
  36       0.005     0.016    -0.021    -0.000    -0.001    -0.002
```

In LAK, every nucleus was given a gyromagnetic ratio of 1 MHz/T, so a coupling in MHz, times half of the cell's moment of 34.000 μB, is a field in tesla.

```
Fermi contact (isotropic) hyperfine coupling parameter (MHz)
 -------------------------------------------------------------
  ion      A_pw      A_1PS     A_1AE     A_1c      A_tot
 -------------------------------------------------------------
   1      -0.000    -0.000     0.005    -0.000     0.005
   2      -0.006    -0.006     0.227    -0.008     0.227
   3       0.003     0.003    -0.089     0.004    -0.088
   4       0.001     0.001    -0.045     0.002    -0.045
   5      -0.006    -0.006     0.443    -0.005     0.443
   6      -0.002    -0.002     0.131    -0.002     0.131
   7      -0.004    -0.004     0.226    -0.004     0.226
   8      -0.007    -0.007     0.435    -0.008     0.435
   9       0.003     0.003    -0.093     0.004    -0.093
  10       0.002     0.002    -0.069     0.003    -0.069
  11      -0.004    -0.004     0.264    -0.005     0.264
  12       0.002     0.002    -0.066     0.003    -0.066
  13      -0.002    -0.002     0.188    -0.002     0.188
  14       0.003     0.003    -0.101     0.005    -0.101
  15      -0.006    -0.006     0.445    -0.005     0.445
  16      -0.007    -0.006     0.226    -0.009     0.226
  17       0.002     0.002    -0.065     0.003    -0.065
  18      -0.000    -0.000     0.003    -0.000     0.003
  19       0.002     0.002    -0.063     0.003    -0.063
  20       0.004     0.003    -0.107     0.005    -0.107
  21      -0.004    -0.004     0.267    -0.005     0.268
  22      -0.007    -0.007     0.437    -0.008     0.437
  23       0.001     0.001    -0.026     0.001    -0.026
  24      -0.003    -0.003     0.191    -0.003     0.191
  25       3.502     3.502     4.138    -5.791     4.139
  26       3.501     3.501     4.152    -5.789     4.152
  27       2.849     2.847     2.788    -4.419     2.790
  28       0.000     0.000     0.015     0.000     0.015
  29       0.000     0.000     0.015     0.000     0.015
  30       0.001     0.000     0.050    -0.000     0.051
  31       0.000     0.000     0.030     0.000     0.030
  32       0.000     0.000     0.043     0.000     0.043
  33       0.001     0.001     0.058     0.000     0.059
  34       5.799     5.809    40.036   -19.475    40.026
  35       5.800     5.810    40.022   -19.478    40.012
  36       5.799     5.809    40.019   -19.476    40.008

Dipolar hyperfine coupling parameters (MHz)
 ---------------------------------------------------------------------
  ion      A_xx      A_yy      A_zz      A_xy      A_xz      A_yz
 ---------------------------------------------------------------------
   1      -0.009    -0.003     0.013     0.000    -0.001     0.001
   2       0.003    -0.024     0.021    -0.031     0.071    -0.028
   3       0.005     0.008    -0.013     0.000     0.003     0.001
   4      -0.003    -0.007     0.010    -0.000    -0.002     0.000
   5       0.021    -0.029     0.007     0.006     0.041     0.002
   6       0.003    -0.031     0.029     0.010    -0.043    -0.016
   7       0.006    -0.034     0.028     0.000    -0.041     0.001
   8      -0.019     0.055    -0.036     0.001    -0.009     0.050
   9       0.005     0.007    -0.012     0.000    -0.003     0.002
  10       0.001     0.001    -0.002     0.003    -0.003    -0.001
  11      -0.010     0.027    -0.017    -0.037     0.017     0.004
  12       0.001     0.003    -0.004    -0.004     0.003    -0.000
  13       0.007    -0.031     0.024     0.001     0.038     0.001
  14       0.006     0.007    -0.013    -0.002     0.002     0.004
  15       0.021    -0.028     0.007    -0.006    -0.042     0.003
  16       0.004    -0.024     0.020     0.033    -0.073    -0.028
  17       0.001     0.004    -0.005    -0.003     0.001     0.000
  18      -0.009    -0.003     0.012    -0.000    -0.000     0.000
  19      -0.001     0.007    -0.007     0.005    -0.002     0.001
  20       0.007     0.008    -0.014     0.002    -0.002     0.002
  21      -0.009     0.024    -0.015     0.037    -0.017     0.003
  22      -0.021     0.052    -0.031    -0.003     0.010     0.052
  23      -0.004    -0.007     0.011    -0.001     0.003    -0.001
  24      -0.006    -0.032     0.037    -0.009     0.045    -0.015
  25       0.004    -0.012     0.008     0.014     0.009     0.007
  26       0.003    -0.013     0.010    -0.012    -0.005     0.007
  27       0.039     0.093    -0.131     0.002     0.001     0.132
  28      -0.002     0.000     0.002    -0.000    -0.000    -0.000
  29      -0.006    -0.011     0.017     0.000    -0.000    -0.001
  30      -0.001     0.001     0.001    -0.002    -0.001    -0.003
  31      -0.005    -0.007     0.013    -0.000     0.001    -0.000
  32       0.002     0.000    -0.003     0.000    -0.001     0.001
  33       0.001    -0.001    -0.001     0.001     0.001    -0.002
  34       0.004     0.006    -0.010     0.003    -0.001     0.002
  35       0.007     0.005    -0.012     0.000    -0.000     0.003
  36       0.005     0.018    -0.023    -0.002     0.001    -0.001
```

At Co1, atom 27 of the table, the tensor's principal values are 8.09, 39.13 and -47.22 V/Å². As 1 V/Å² is 10²⁰ V/m², Vzz = -4.722×10²¹ V/m², and η = |0.809 − (3.913)|/4.722 = 0.66. Its coupling is C_Q = eQVzz/h = 0.02418 × (420) × (-4.722) = -47.956 MHz.

| Site | Atoms | Vzz (10²¹ V/m²) | η |
| --- | --- | --- | --- |
| Cl1 | 1 | +1.127 ± 0.078 | 0.52 ± 0.09 |
| Cl2 | 1 | +7.422 ± 0.568 | 0.90 ± 0.04 |
| Cl3 | 1 | +0.269 ± 0.012 | 0.92 ± 0.26 |
| Cl4 | 1 | +0.508 ± 0.055 | 0.62 ± 0.25 |
| Cl5 | 1 | -7.416 ± 0.552 | 0.97 ± 0.01 |
| Cl6 | 1 | +2.830 ± 0.012 | 0.25 ± 0.01 |
| Cl7 | 1 | +4.315 ± 0.367 | 0.47 ± 0.01 |
| Cl8 | 1 | -8.882 ± 0.599 | 0.81 ± 0.02 |
| Cl9 | 1 | +0.636 ± 0.053 | 0.77 ± 0.03 |
| Cl10 | 1 | -0.476 ± 0.008 | 0.34 ± 0.01 |
| Cl11 | 1 | +5.405 ± 0.445 | 0.33 ± 0.01 |
| Cl12 | 1 | -0.932 ± 0.031 | 0.25 ± 0.18 |
| Cl13 | 1 | +4.393 ± 0.359 | 0.53 ± 0.02 |
| Cl14 | 1 | +0.455 ± 0.074 | 0.87 ± 0.07 |
| Cl15 | 1 | -7.408 ± 0.544 | 0.95 ± 0.02 |
| Cl16 | 1 | +7.541 ± 0.568 | 0.90 ± 0.03 |
| Cl17 | 1 | +0.383 ± 0.021 | 0.75 ± 0.02 |
| Cl18 | 1 | -1.169 ± 0.046 | 0.16 ± 0.11 |
| Cl19 | 1 | +1.208 ± 0.081 | 0.86 ± 0.11 |
| Cl20 | 1 | -0.397 ± 0.015 | 0.20 ± 0.11 |
| Cl21 | 1 | +5.357 ± 0.447 | 0.32 ± <0.01 |
| Cl22 | 1 | -8.975 ± 0.600 | 0.80 ± 0.01 |
| Cl23 | 1 | -0.788 ± 0.026 | 0.93 ± 0.01 |
| Cl24 | 1 | +2.918 ± 0.009 | 0.30 ± <0.01 |
| Mn1 | 1 | -1.054 ± 0.045 | 0.77 ± <0.01 |
| Mn2 | 1 | -0.927 ± 0.041 | 0.83 ± 0.01 |
| Co1 | 1 | -4.722 ± 0.049 | 0.66 ± 0.03 |
| Sr1 | 1 | +0.959 ± 0.073 | 0.40 ± 0.03 |
| Sr2 | 1 | -0.585 ± 0.042 | 0.67 ± 0.03 |
| Sr3 | 1 | -2.511 ± 0.343 | 0.40 ± 0.05 |
| Sr4 | 1 | +1.167 ± 0.088 | 0.97 ± 0.06 |
| Sr5 | 1 | -1.401 ± 0.156 | 0.36 ± 0.06 |
| Sr6 | 1 | -2.575 ± 0.344 | 0.30 ± 0.03 |

| Site | Nucleus | C_Q (MHz) | Lines with no applied or hyperfine field (MHz) |
| --- | --- | --- | --- |
| Cl1 | ³⁵Cl | -2.23 ± 0.15 | 1.16 |
| Cl2 | ³⁵Cl | -14.66 ± 1.12 | 8.26 |
| Cl3 | ³⁵Cl | -0.531 ± 0.024 | 0.301 |
| Cl4 | ³⁵Cl | -1.00 ± 0.11 | 0.53 |
| Cl5 | ³⁵Cl | +14.65 ± 1.09 | 8.39 |
| Cl6 | ³⁵Cl | -5.59 ± 0.02 | 2.83 |
| Cl7 | ³⁵Cl | -8.52 ± 0.72 | 4.42 |
| Cl8 | ³⁵Cl | +17.55 ± 1.18 | 9.69 |
| Cl9 | ³⁵Cl | -1.26 ± 0.10 | 0.69 |
| Cl10 | ³⁵Cl | +0.940 ± 0.016 | 0.479 |
| Cl11 | ³⁵Cl | -10.68 ± 0.88 | 5.44 |
| Cl12 | ³⁵Cl | +1.84 ± 0.06 | 0.93 |
| Cl13 | ³⁵Cl | -8.68 ± 0.71 | 4.53 |
| Cl14 | ³⁵Cl | -0.900 ± 0.145 | 0.503 |
| Cl15 | ³⁵Cl | +14.63 ± 1.07 | 8.35 |
| Cl16 | ³⁵Cl | -14.90 ± 1.12 | 8.40 |
| Cl17 | ³⁵Cl | -0.756 ± 0.041 | 0.412 |
| Cl18 | ³⁵Cl | +2.31 ± 0.09 | 1.16 |
| Cl19 | ³⁵Cl | -2.39 ± 0.16 | 1.33 |
| Cl20 | ³⁵Cl | +0.784 ± 0.029 | 0.394 |
| Cl21 | ³⁵Cl | -10.58 ± 0.88 | 5.38 |
| Cl22 | ³⁵Cl | +17.73 ± 1.19 | 9.77 |
| Cl23 | ³⁵Cl | +1.56 ± 0.05 | 0.88 |
| Cl24 | ³⁵Cl | -5.77 ± 0.02 | 2.92 |
| Mn1 | ⁵⁵Mn | -8.41 ± 0.36 | 1.90, 2.31 |
| Mn2 | ⁵⁵Mn | -7.40 ± 0.33 | 1.74, 2.01 |
| Co1 | ⁵⁹Co | -48.0 ± 0.5 | 6.8, 6.2, 9.8 |
| Sr1 | ⁸⁷Sr | +7.07 ± 0.54 | 0.57, 0.54, 0.86, 1.16 |
| Sr2 | ⁸⁷Sr | -4.32 ± 0.31 | 0.49, 0.36, 0.49, 0.69 |
| Sr3 | ⁸⁷Sr | -18.52 ± 2.53 | 1.46, 1.43, 2.24, 3.05 |
| Sr4 | ⁸⁷Sr | +8.61 ± 0.65 | 1.29, 0.88, 0.90, 1.32 |
| Sr5 | ⁸⁷Sr | -10.33 ± 1.15 | 0.77, 0.80, 1.26, 1.70 |
| Sr6 | ⁸⁷Sr | -18.99 ± 2.54 | 1.26, 1.48, 2.33, 3.14 |

A contact field is the valence coupling A_tot and the core's A_1c together. The table's values are r²SCAN's, but for its last column. At Mn1 the field is (3.891 + (-5.786)) × 17.000 = -32.22 T. A negative field opposes the cell's net magnetic moment. Moments are those inside a sphere round each atom.

| Site | Moment (μB) | Valence part (T) | Core part (T) | Contact field (T) | Largest dipolar part (T) | Contact field in LAK (T) |
| --- | --- | --- | --- | --- | --- | --- |
| Cl1 | +0.001 | +0.07 | +0.00 | +0.07 ± 0.02 | +0.22 | +0.08 |
| Cl2 | +0.040 | +3.40 | -0.14 | +3.26 ± 0.46 | +1.56 | +3.72 |
| Cl3 | -0.017 | -0.85 | +0.07 | -0.78 ± 0.65 | -0.25 | -1.43 |
| Cl4 | -0.007 | -0.48 | +0.03 | -0.44 ± 0.29 | +0.20 | -0.73 |
| Cl5 | +0.033 | +6.77 | -0.05 | +6.72 ± 0.73 | +0.61 | +7.45 |
| Cl6 | +0.010 | +2.28 | -0.02 | +2.26 ± 0.07 | +0.90 | +2.19 |
| Cl7 | +0.021 | +3.43 | -0.05 | +3.38 ± 0.39 | +0.77 | +3.77 |
| Cl8 | +0.044 | +6.78 | -0.10 | +6.68 ± 0.58 | +1.10 | +7.26 |
| Cl9 | -0.017 | -0.90 | +0.07 | -0.83 ± 0.68 | -0.23 | -1.51 |
| Cl10 | -0.012 | -0.70 | +0.05 | -0.65 ± 0.48 | +0.10 | -1.12 |
| Cl11 | +0.025 | +3.98 | -0.05 | +3.93 ± 0.48 | +0.67 | +4.40 |
| Cl12 | -0.011 | -0.66 | +0.05 | -0.61 ± 0.46 | +0.13 | -1.07 |
| Cl13 | +0.015 | +3.06 | -0.02 | +3.04 ± 0.12 | +0.69 | +3.16 |
| Cl14 | -0.018 | -1.00 | +0.07 | -0.94 ± 0.70 | -0.25 | -1.63 |
| Cl15 | +0.034 | +6.80 | -0.05 | +6.75 ± 0.73 | +0.63 | +7.48 |
| Cl16 | +0.040 | +3.38 | -0.14 | +3.25 ± 0.44 | +1.62 | +3.69 |
| Cl17 | -0.011 | -0.65 | +0.05 | -0.60 ± 0.46 | +0.11 | -1.05 |
| Cl18 | +0.000 | +0.03 | +0.00 | +0.03 ± 0.02 | +0.20 | +0.05 |
| Cl19 | -0.011 | -0.61 | +0.05 | -0.56 ± 0.46 | +0.16 | -1.02 |
| Cl20 | -0.018 | -1.09 | +0.07 | -1.02 ± 0.71 | -0.27 | -1.73 |
| Cl21 | +0.026 | +4.03 | -0.07 | +3.96 ± 0.51 | +0.66 | +4.47 |
| Cl22 | +0.045 | +6.80 | -0.12 | +6.68 ± 0.61 | +1.11 | +7.29 |
| Cl23 | -0.005 | -0.24 | +0.02 | -0.22 ± 0.20 | +0.22 | -0.42 |
| Cl24 | +0.017 | +2.98 | -0.03 | +2.94 ± 0.25 | +0.99 | +3.20 |
| Mn1 | +4.528 | +66.15 | -98.36 | -32.22 ± 4.13 | +0.27 | -28.08 |
| Mn2 | +4.527 | +66.27 | -98.33 | -32.06 ± 4.23 | -0.29 | -27.83 |
| Co1 | +2.659 | +51.15 | -73.39 | -22.24 ± 5.46 | -3.26 | -27.69 |
| Sr1 | +0.000 | +0.32 | +0.00 | +0.32 ± 0.07 | +0.03 | +0.25 |
| Sr2 | +0.000 | +0.32 | +0.00 | +0.32 ± 0.07 | +0.29 | +0.25 |
| Sr3 | +0.003 | +1.04 | +0.00 | +1.04 ± 0.17 | -0.05 | +0.87 |
| Sr4 | +0.001 | +0.65 | +0.00 | +0.65 ± 0.14 | +0.22 | +0.51 |
| Sr5 | +0.002 | +0.87 | +0.00 | +0.87 ± 0.14 | -0.04 | +0.73 |
| Sr6 | +0.003 | +1.17 | +0.00 | +1.17 ± 0.17 | -0.06 | +1.00 |

### Sr6Eu3Mn2CoCl24, polymorph F1, ordering F1-1

Within 0.02 Å its space group is P1, and its cell of 36 atoms has these vectors in Å, which fix x, y and z: a₁ = (6.8436, 0.0000, 0.0000); a₂ = (3.3437, 7.7844, 0.0000); a₃ = (3.3618, 1.2147, 17.6681). Each atom's number in VASP's tables for this cell (a supercell has its own), its site and its fractional coordinates are:

```
  1 Cl1   0.24367 0.00241 0.98576
  2 Cl2   0.07223 0.15363 0.16765
  3 Cl3   0.39206 0.17958 0.77349
  4 Cl4   0.10051 0.44993 0.89728
  5 Cl5   0.88579 0.34423 0.33952
  6 Cl6   0.81235 0.44916 0.51749
  7 Cl7   0.90437 0.56696 0.08013
  8 Cl8   0.73321 0.75435 0.25500
  9 Cl9   0.67339 0.74093 0.63604
 10 Cl10  0.38778 0.75951 0.81943
 11 Cl11  0.57238 0.90123 0.43514
 12 Cl12  0.30357 0.16169 0.59132
 13 Cl13  0.26298 0.54515 0.50063
 14 Cl14  0.22426 0.57662 0.68126
 15 Cl15  0.23685 0.73803 0.25743
 16 Cl16  0.05049 0.94169 0.42810
 17 Cl17  0.85551 0.86115 0.80548
 18 Cl18  0.75412 0.97664 0.99179
 19 Cl19  0.85554 0.05624 0.61096
 20 Cl20  0.81490 0.34963 0.73260
 21 Cl21  0.56722 0.16586 0.16533
 22 Cl22  0.39637 0.32080 0.34698
 23 Cl23  0.61857 0.37497 0.91235
 24 Cl24  0.40064 0.58658 0.07629
 25 Mn1   0.01189 0.45180 0.62125
 26 Mn2   0.40964 0.46665 0.79717
 27 Co1   0.64910 0.95426 0.70850
 28 Sr1   0.01965 0.09576 0.85391
 29 Sr2   0.66121 0.70328 0.94011
 30 Sr3   0.65010 0.45432 0.20913
 31 Sr4   0.31474 0.04011 0.29788
 32 Sr5   0.98830 0.86724 0.12039
 33 Sr6   0.32398 0.28538 0.03448
 34 Eu1   0.28861 0.83292 0.56439
 35 Eu2   0.98308 0.62315 0.38474
 36 Eu3   0.64294 0.21129 0.47730
```

| Site | Atoms in the cell | Neighbours (within 1.2 times either atom's nearest, as they are or scaled by covalent radii, with no atom but hydrogen between; a cation among anions lists only those) |
| --- | --- | --- |
| Cl1 | 1 | 4 Sr at 2.92–3.08 Å; 4 Cl at 3.42–3.51 Å |
| Cl2 | 1 | 4 Sr at 2.96–3.05 Å; 6 Cl at 3.42–3.51 Å |
| Cl3 | 1 | 1 Co at 2.30 Å; 1 Mn at 2.58 Å; 1 Sr at 2.98 Å |
| Cl4 | 1 | 1 Mn at 2.55 Å; 2 Sr at 2.95–3.03 Å; 1 Cl at 3.44 Å; 1 Sr at 3.47 Å |
| Cl5 | 1 | 2 Sr at 2.94–3.09 Å; 2 Eu at 2.94–3.06 Å; 6 Cl at 3.34–3.48 Å |
| Cl6 | 1 | 1 Mn at 2.52 Å; 2 Eu at 2.91–2.94 Å; 1 Cl at 3.34 Å |
| Cl7 | 1 | 4 Sr at 2.92–3.12 Å; 6 Cl at 3.40–3.51 Å |
| Cl8 | 1 | 3 Sr at 2.98–3.06 Å; 1 Eu at 2.99 Å; 6 Cl at 3.40–3.51 Å |
| Cl9 | 1 | 1 Co at 2.31 Å; 1 Mn at 2.63 Å; 1 Eu at 2.93 Å |
| Cl10 | 1 | 1 Mn at 2.51 Å; 2 Sr at 3.00–3.01 Å |
| Cl11 | 1 | 3 Eu at 2.89–3.06 Å; 1 Sr at 3.13 Å; 2 Cl at 3.40–3.46 Å |
| Cl12 | 1 | 1 Mn at 2.53 Å; 2 Eu at 2.92–2.94 Å |
| Cl13 | 1 | 1 Mn at 2.74 Å; 3 Eu at 2.91–3.01 Å; 3 Cl at 3.26–3.35 Å |
| Cl14 | 1 | 2 Mn at 2.52–2.55 Å; 1 Eu at 2.92 Å; 1 Cl at 3.26 Å |
| Cl15 | 1 | 1 Eu at 2.91 Å; 3 Sr at 2.97–3.09 Å; 4 Cl at 3.40–3.51 Å |
| Cl16 | 1 | 3 Eu at 2.89–3.13 Å; 1 Sr at 2.92 Å; 4 Cl at 3.28–3.43 Å |
| Cl17 | 1 | 1 Co at 2.31 Å; 2 Sr at 2.93–2.96 Å |
| Cl18 | 1 | 4 Sr at 2.90–3.12 Å; 5 Cl at 3.32–3.50 Å |
| Cl19 | 1 | 1 Co at 2.34 Å; 2 Eu at 2.85–2.93 Å; 1 Cl at 3.43 Å |
| Cl20 | 1 | 2 Mn at 2.46–2.64 Å; 1 Sr at 2.98 Å |
| Cl21 | 1 | 4 Sr at 2.95–3.05 Å; 6 Cl at 3.42–3.54 Å |
| Cl22 | 1 | 2 Sr at 2.92–3.11 Å; 2 Eu at 2.98–3.01 Å; 4 Cl at 3.35–3.51 Å |
| Cl23 | 1 | 1 Mn at 2.60 Å; 3 Sr at 2.93–3.02 Å; 2 Cl at 3.32–3.44 Å |
| Cl24 | 1 | 4 Sr at 2.94–3.05 Å; 6 Cl at 3.40–3.54 Å |
| Mn1 | 1 | 6 Cl at 2.46–2.74 Å |
| Mn2 | 1 | 6 Cl at 2.51–2.64 Å |
| Co1 | 1 | 4 Cl at 2.30–2.34 Å |
| Sr1 | 1 | 7 Cl at 2.92–3.10 Å; 1 Cl at 3.47 Å |
| Sr2 | 1 | 8 Cl at 2.93–3.12 Å |
| Sr3 | 1 | 8 Cl at 2.92–3.11 Å |
| Sr4 | 1 | 8 Cl at 2.92–3.13 Å |
| Sr5 | 1 | 8 Cl at 2.90–3.09 Å |
| Sr6 | 1 | 8 Cl at 2.93–3.12 Å |
| Eu1 | 1 | 7 Cl at 2.85–3.04 Å |
| Eu2 | 1 | 8 Cl at 2.91–3.13 Å |
| Eu3 | 1 | 8 Cl at 2.89–3.06 Å |

The main run is in r²SCAN+U, on a 4×3×2 mesh of k-points. Its settings, its last cycles and its gradients are:

```
ENCUT = 600
LASPH = True
EDIFF = 7.2e-06
ISMEAR = 0
SIGMA = 0.03
ISPIN = 2
LDAU = True
LDAUL = -1 2 2 -1 3
LDAUU = 0.0 3.0 3.0 0.0 4.1
METAGGA = R2SCAN
LEFG = True
LHYPERFINE = True
NGYROMAG = 1 1 1 1 1

       N       E                     dE             d eps       ncg     rms          rms(c)
DAV:  28    -0.513311485537E+03    0.65435E-05   -0.34283E-04 22530   0.154E-01    0.971E-02
DAV:  29    -0.513311509834E+03   -0.24297E-04   -0.23872E-04 21555   0.521E-02    0.812E-02
DAV:  30    -0.513311516840E+03   -0.70062E-05   -0.52824E-05 13545   0.378E-02
   1 F= -.51331152E+03 E0= -.51331152E+03  d E =-.343091E-47  mag=    34.0002

Electric field gradients (V/A^2)
---------------------------------------------------------------------
 ion       V_xx      V_yy      V_zz      V_xy      V_xz      V_yz
---------------------------------------------------------------------
   1     -11.356     5.332     6.023    -2.149     0.219     0.875
   2      -5.376     2.421     2.956     0.464     0.233     0.246
   3     -10.286    49.261   -38.974    17.756   -28.900    63.618
   4      14.715   -20.246     5.530    -3.316   -31.313    -8.486
   5      -1.870     1.156     0.715     0.837    -4.770     3.541
   6      14.671   -27.771    13.100    16.918    34.345    -5.237
   7      -4.504     3.294     1.211     0.082     2.862     2.682
   8      -4.211     0.207     4.004    -1.163     0.974     1.541
   9      -7.032    36.732   -29.700   -20.868    35.061    68.770
  10     -18.024    42.384   -24.359    22.144     8.180    10.175
  11      -8.512     4.333     4.179     1.233    -3.327     2.045
  12     -17.588    40.075   -22.488   -18.024   -14.238    15.518
  13      10.072   -12.012     1.940    -2.785   -20.837     7.336
  14      26.064   -31.757     5.694    25.964    56.212   -29.061
  15      -7.378     3.697     3.680     1.038    -0.175    -0.007
  16      -0.413    -7.763     8.175     3.278     4.541     9.306
  17       7.464   -37.444    29.980    17.963    53.125   -29.326
  18      -1.458    -3.479     4.936    -1.992    -3.503     7.662
  19       8.349   -39.596    31.247   -15.355   -51.332   -33.461
  20      27.638   -34.100     6.462   -23.952   -54.827   -28.219
  21      -6.759     3.707     3.052    -0.636    -0.300     0.003
  22      -6.878     1.760     5.118    -3.405     0.091    -4.161
  23       6.393   -13.051     6.658    -0.898    24.908     4.370
  24      -7.824     3.565     4.259     1.243     0.188    -3.066
  25      -5.685    11.020    -5.336     0.405    -0.375    -6.679
  26       0.061     2.241    -2.301    -7.871    -7.361    -1.176
  27      38.032     8.960   -46.993     0.240     3.192    -2.798
  28      -9.389     1.507     7.882    14.254    -5.298    12.601
  29      -3.108    -1.499     4.607    -7.113     1.681    -3.920
  30       4.087     1.826    -5.913     0.372    -3.886     1.029
  31       2.119    -1.308    -0.812    -9.966     7.925    -3.797
  32       3.569    -3.603     0.034     2.477    -7.504    -4.037
  33       2.021    -0.341    -1.680    -6.383     2.863     1.752
  34     -19.644    -6.210    25.854   -26.427    13.549    13.862
  35      -0.931    11.084   -10.153     3.117     3.322    17.941
  36     -19.809     8.316    11.494    19.833     2.725    -1.359
```

For an error bar it is repeated in LAK+U, on a 4×3×2 mesh of k-points. Its settings, its last cycles and its gradients are:

```
ENCUT = 600
LASPH = True
EDIFF = 7.2e-06
ISMEAR = 0
SIGMA = 0.03
ISPIN = 2
LDAU = True
LDAUL = -1 2 2 -1 3
LDAUU = 0.0 3.0 3.0 0.0 4.1
METAGGA = LAK
LEFG = True
LHYPERFINE = True
NGYROMAG = 1 1 1 1 1

       N       E                     dE             d eps       ncg     rms          rms(c)
DAV:  54     0.132835581182E+03   -0.21753E-04   -0.33034E-04 23160   0.846E-02    0.138E+00
DAV:  55     0.132835610074E+03    0.28892E-04   -0.71548E-05 17925   0.882E-02    0.138E+00
DAV:  56     0.132835608782E+03   -0.12918E-05   -0.35945E-05 16245   0.198E-02
   1 F= 0.13283561E+03 E0= 0.13283561E+03  d E =-.515447E-45  mag=    33.9992

Electric field gradients (V/A^2)
---------------------------------------------------------------------
 ion       V_xx      V_yy      V_zz      V_xy      V_xz      V_yz
---------------------------------------------------------------------
   1     -11.605     5.888     5.717    -2.572    -0.507     0.468
   2      -5.433     2.510     2.924     0.244    -0.155     0.275
   3      -8.453    44.007   -35.554    17.137   -26.506    59.537
   4      13.441   -18.342     4.902    -1.212   -28.205    -9.183
   5      -1.439     1.534    -0.094     0.317    -5.645     3.800
   6      14.190   -25.855    11.664    14.146    31.273    -5.646
   7      -4.446     3.392     1.054     0.206     3.860     2.843
   8      -4.110     0.425     3.685    -0.645     0.930     1.877
   9      -5.642    32.482   -26.840   -19.599    32.392    64.736
  10     -17.143    38.601   -21.459    19.847     7.733     9.691
  11      -8.525     4.673     3.852     1.781    -2.269     1.111
  12     -16.744    36.254   -19.510   -16.143   -13.222    14.715
  13      11.161   -12.266     1.105    -3.174   -20.662     6.968
  14      25.726   -28.830     3.105    24.255    51.664   -26.743
  15      -7.385     3.813     3.572     1.080     0.618    -0.043
  16       0.166    -8.002     7.836     3.934     5.140     9.182
  17       6.418   -34.492    28.074    18.108    49.184   -27.268
  18      -1.265    -3.432     4.696    -2.561    -4.522     7.901
  19       7.571   -36.815    29.244   -15.792   -47.264   -31.058
  20      26.921   -30.677     3.756   -22.531   -50.034   -26.144
  21      -6.799     3.800     2.999    -0.817    -0.563     0.078
  22      -6.729     1.481     5.248    -3.534    -0.777    -4.823
  23       6.980   -12.470     5.490    -0.143    24.624     4.685
  24      -7.822     3.365     4.457     1.730     0.421    -3.464
  25      -5.501    10.950    -5.449     0.211    -0.613    -6.521
  26       0.330     1.709    -2.039    -7.500    -6.999    -1.142
  27      37.499     7.335   -44.833    -0.283     3.690    -4.057
  28      -7.663     1.214     6.450    12.331    -5.030    10.801
  29      -2.667    -1.525     4.192    -6.470     1.700    -3.877
  30       3.572     1.874    -5.447     0.298    -3.467     1.120
  31       1.743    -0.979    -0.764    -9.237     7.260    -3.287
  32       2.994    -3.106     0.112     2.445    -7.057    -3.558
  33       1.425    -0.073    -1.351    -5.961     2.761     1.518
  34     -21.159    -7.167    28.325   -28.153    14.596    14.804
  35      -1.651    13.864   -12.213     3.485     3.898    20.519
  36     -21.245     9.076    12.168    21.971     2.492    -1.628
```

In r²SCAN, every nucleus was given a gyromagnetic ratio of 1 MHz/T, so a coupling in MHz, times half of the cell's moment of 34.000 μB, is a field in tesla.

```
Fermi contact (isotropic) hyperfine coupling parameter (MHz)
 -------------------------------------------------------------
  ion      A_pw      A_1PS     A_1AE     A_1c      A_tot
 -------------------------------------------------------------
   1      -0.000    -0.000     0.003    -0.000     0.003
   2       0.000     0.000    -0.001     0.000    -0.001
   3      -0.006    -0.006     0.407    -0.006     0.407
   4      -0.003    -0.003     0.208    -0.003     0.207
   5       0.002     0.002    -0.031     0.003    -0.031
   6      -0.001    -0.001     0.155     0.000     0.155
   7      -0.000    -0.000     0.003    -0.000     0.003
   8       0.001     0.001    -0.018     0.001    -0.018
   9      -0.006    -0.005     0.349    -0.005     0.349
  10      -0.004    -0.004     0.256    -0.004     0.256
  11       0.003     0.003    -0.072     0.005    -0.072
  12      -0.001    -0.001     0.182    -0.001     0.182
  13       0.001     0.001     0.085     0.002     0.086
  14      -0.003    -0.003     0.358    -0.001     0.358
  15       0.001     0.001    -0.029     0.002    -0.029
  16       0.003     0.003    -0.045     0.004    -0.045
  17      -0.006    -0.006     0.201    -0.008     0.200
  18      -0.000    -0.000     0.006    -0.000     0.006
  19      -0.004    -0.004     0.133    -0.005     0.133
  20      -0.005    -0.005     0.401    -0.003     0.400
  21       0.000     0.000    -0.000     0.000    -0.000
  22       0.002     0.002    -0.037     0.003    -0.037
  23      -0.003    -0.003     0.190    -0.002     0.190
  24      -0.000    -0.000     0.001    -0.000     0.001
  25       3.484     3.484     3.924    -5.781     3.924
  26       3.488     3.488     3.901    -5.787     3.901
  27       2.786     2.787     3.038    -4.323     3.037
  28       0.001     0.001     0.062     0.000     0.062
  29       0.000     0.000     0.033     0.000     0.033
  30       0.000     0.000     0.008     0.000     0.008
  31       0.000     0.000     0.015     0.000     0.015
  32       0.000     0.000     0.002     0.000     0.002
  33       0.000     0.000     0.011     0.000     0.011
  34       5.822     5.826    31.040   -19.509    31.035
  35       5.825     5.829    30.932   -19.518    30.928
  36       5.824     5.829    30.934   -19.516    30.930

Dipolar hyperfine coupling parameters (MHz)
 ---------------------------------------------------------------------
  ion      A_xx      A_yy      A_zz      A_xy      A_xz      A_yz
 ---------------------------------------------------------------------
   1      -0.009    -0.005     0.014     0.001    -0.001    -0.000
   2      -0.008    -0.006     0.014     0.001    -0.001    -0.000
   3      -0.015     0.049    -0.034    -0.005    -0.002     0.043
   4       0.007    -0.027     0.021    -0.001    -0.031     0.003
   5      -0.000    -0.001     0.001     0.004    -0.001    -0.001
   6       0.015    -0.006    -0.009     0.001     0.026     0.007
   7      -0.008    -0.010     0.018     0.000     0.000     0.002
   8      -0.004    -0.007     0.010    -0.001     0.003    -0.003
   9      -0.004     0.046    -0.042    -0.004     0.011     0.040
  10      -0.005     0.012    -0.007     0.031    -0.023    -0.007
  11       0.007     0.010    -0.017    -0.001    -0.002     0.005
  12       0.002     0.032    -0.034    -0.030     0.016    -0.002
  13       0.008    -0.009     0.001     0.005    -0.033    -0.009
  14       0.010    -0.012     0.002    -0.002     0.023     0.001
  15      -0.002    -0.007     0.010     0.000    -0.003    -0.002
  16       0.003     0.010    -0.014     0.002     0.001     0.002
  17       0.006    -0.020     0.014    -0.029     0.067    -0.020
  18      -0.010    -0.005     0.015    -0.001     0.000     0.000
  19       0.015    -0.019     0.005     0.032    -0.072    -0.030
  20       0.016    -0.014    -0.002    -0.003    -0.026     0.007
  21      -0.008    -0.006     0.014    -0.001     0.001     0.000
  22       0.001     0.003    -0.004    -0.004     0.002     0.001
  23      -0.006    -0.024     0.030    -0.008     0.035    -0.014
  24      -0.009    -0.009     0.018    -0.000    -0.000     0.001
  25       0.017    -0.007    -0.010    -0.001    -0.002     0.011
  26       0.001    -0.006     0.005     0.010     0.009     0.002
  27       0.045     0.105    -0.150     0.008     0.042     0.161
  28      -0.002     0.000     0.001    -0.001    -0.001    -0.001
  29      -0.004    -0.007     0.011     0.000     0.001     0.002
  30      -0.005    -0.010     0.014    -0.000     0.000     0.001
  31      -0.002    -0.000     0.002     0.000    -0.000     0.000
  32      -0.010    -0.008     0.018    -0.000    -0.000    -0.002
  33      -0.010    -0.010     0.019     0.000    -0.001    -0.002
  34       0.011     0.014    -0.025     0.003     0.005    -0.002
  35       0.003     0.004    -0.008     0.001     0.000     0.000
  36       0.010     0.014    -0.024     0.001    -0.002    -0.001
```

In LAK, every nucleus was given a gyromagnetic ratio of 1 MHz/T, so a coupling in MHz, times half of the cell's moment of 33.999 μB, is a field in tesla.

```
Fermi contact (isotropic) hyperfine coupling parameter (MHz)
 -------------------------------------------------------------
  ion      A_pw      A_1PS     A_1AE     A_1c      A_tot
 -------------------------------------------------------------
   1      -0.000    -0.000     0.003    -0.000     0.003
   2       0.000     0.000    -0.002    -0.000    -0.002
   3      -0.007    -0.007     0.449    -0.008     0.449
   4      -0.004    -0.004     0.233    -0.004     0.233
   5       0.002     0.002    -0.052     0.003    -0.052
   6      -0.001    -0.001     0.152    -0.001     0.153
   7      -0.000    -0.000     0.003    -0.000     0.003
   8       0.001     0.001    -0.029     0.001    -0.029
   9      -0.006    -0.006     0.378    -0.007     0.378
  10      -0.005    -0.005     0.291    -0.005     0.291
  11       0.004     0.003    -0.112     0.005    -0.112
  12      -0.002    -0.002     0.183    -0.002     0.183
  13       0.001     0.001     0.062     0.002     0.062
  14      -0.004    -0.004     0.392    -0.004     0.393
  15       0.001     0.001    -0.042     0.002    -0.042
  16       0.003     0.003    -0.082     0.004    -0.082
  17      -0.006    -0.006     0.229    -0.008     0.229
  18      -0.000    -0.000     0.005    -0.000     0.005
  19      -0.004    -0.004     0.130    -0.005     0.130
  20      -0.006    -0.006     0.451    -0.005     0.451
  21       0.000     0.000    -0.002    -0.000    -0.002
  22       0.002     0.002    -0.062     0.003    -0.062
  23      -0.003    -0.003     0.209    -0.003     0.209
  24      -0.000    -0.000     0.000    -0.000     0.000
  25       3.499     3.499     4.178    -5.786     4.178
  26       3.503     3.503     4.163    -5.792     4.164
  27       2.852     2.850     2.821    -4.423     2.824
  28       0.001     0.001     0.058    -0.000     0.058
  29       0.000     0.000     0.031     0.000     0.031
  30       0.000     0.000     0.010     0.000     0.010
  31       0.000     0.000     0.019     0.000     0.019
  32       0.000     0.000     0.004     0.000     0.004
  33       0.000     0.000     0.013     0.000     0.013
  34       5.797     5.807    39.929   -19.469    39.918
  35       5.800     5.810    39.799   -19.476    39.789
  36       5.799     5.809    39.790   -19.476    39.779

Dipolar hyperfine coupling parameters (MHz)
 ---------------------------------------------------------------------
  ion      A_xx      A_yy      A_zz      A_xy      A_xz      A_yz
 ---------------------------------------------------------------------
   1      -0.009    -0.005     0.014     0.001    -0.001    -0.000
   2      -0.008    -0.006     0.014     0.001    -0.001    -0.000
   3      -0.019     0.059    -0.041     0.001    -0.003     0.052
   4       0.009    -0.034     0.025     0.001    -0.041     0.001
   5      -0.001    -0.001     0.001     0.003    -0.001    -0.000
   6       0.017    -0.014    -0.003    -0.001     0.037     0.007
   7      -0.009    -0.010     0.018     0.000     0.001     0.002
   8      -0.004    -0.006     0.010    -0.001     0.002    -0.002
   9      -0.008     0.055    -0.047    -0.009     0.012     0.048
  10      -0.009     0.022    -0.013     0.040    -0.022    -0.002
  11       0.006     0.010    -0.016    -0.001    -0.001     0.005
  12      -0.003     0.041    -0.039    -0.039     0.014     0.005
  13       0.009    -0.015     0.005     0.006    -0.042    -0.010
  14       0.018    -0.022     0.004     0.003     0.038     0.000
  15      -0.002    -0.007     0.009    -0.000    -0.002    -0.001
  16       0.003     0.010    -0.013     0.002     0.001     0.002
  17       0.007    -0.025     0.018    -0.030     0.072    -0.022
  18      -0.010    -0.005     0.015    -0.001     0.000     0.000
  19       0.015    -0.024     0.009     0.032    -0.077    -0.032
  20       0.024    -0.024    -0.000    -0.008    -0.041     0.006
  21      -0.008    -0.006     0.014    -0.001     0.001     0.000
  22       0.001     0.003    -0.004    -0.003     0.002     0.001
  23      -0.006    -0.030     0.035    -0.009     0.044    -0.015
  24      -0.009    -0.009     0.018    -0.000    -0.001     0.002
  25       0.020    -0.011    -0.009    -0.002    -0.003     0.013
  26       0.001    -0.008     0.007     0.014     0.013     0.002
  27       0.048     0.104    -0.152     0.003     0.044     0.159
  28      -0.002     0.001     0.001    -0.001    -0.001    -0.001
  29      -0.004    -0.007     0.011    -0.000     0.002     0.002
  30      -0.005    -0.010     0.014    -0.000     0.000     0.001
  31      -0.002     0.000     0.002     0.000    -0.000     0.000
  32      -0.010    -0.008     0.018    -0.000    -0.000    -0.002
  33      -0.009    -0.010     0.019     0.000    -0.001    -0.002
  34       0.006     0.014    -0.020     0.001     0.008     0.000
  35       0.004     0.008    -0.012     0.001     0.000     0.004
  36       0.008     0.016    -0.024     0.005    -0.001    -0.001
```

At Co1, atom 27 of the table, the tensor's principal values are 9.10, 38.15 and -47.25 V/Å². As 1 V/Å² is 10²⁰ V/m², Vzz = -4.725×10²¹ V/m², and η = |0.910 − (3.815)|/4.725 = 0.61. Its coupling is C_Q = eQVzz/h = 0.02418 × (420) × (-4.725) = -47.988 MHz.

| Site | Atoms | Vzz (10²¹ V/m²) | η |
| --- | --- | --- | --- |
| Cl1 | 1 | -1.163 ± 0.035 | 0.15 ± 0.05 |
| Cl2 | 1 | -0.541 ± 0.003 | 0.13 ± 0.01 |
| Cl3 | 1 | -8.717 ± 0.615 | 0.90 ± 0.02 |
| Cl4 | 1 | +4.192 ± 0.376 | 0.41 ± 0.01 |
| Cl5 | 1 | -0.661 ± 0.076 | 0.74 ± 0.03 |
| Cl6 | 1 | +4.921 ± 0.440 | 0.65 ± 0.01 |
| Cl7 | 1 | -0.580 ± 0.077 | 0.88 ± 0.08 |
| Cl8 | 1 | -0.470 ± 0.012 | 0.95 ± 0.03 |
| Cl9 | 1 | -9.236 ± 0.618 | 0.73 ± 0.01 |
| Cl10 | 1 | +5.160 ± 0.469 | 0.18 ± 0.01 |
| Cl11 | 1 | -0.954 ± 0.034 | 0.36 ± 0.17 |
| Cl12 | 1 | +5.021 ± 0.452 | 0.37 ± <0.01 |
| Cl13 | 1 | +2.839 ± 0.014 | 0.28 ± 0.03 |
| Cl14 | 1 | -7.574 ± 0.572 | 0.93 ± <0.01 |
| Cl15 | 1 | -0.748 ± 0.005 | 0.02 ± 0.03 |
| Cl16 | 1 | +1.449 ± 0.029 | 0.68 ± <0.01 |
| Cl17 | 1 | +7.432 ± 0.566 | 0.87 ± 0.04 |
| Cl18 | 1 | +1.079 ± 0.082 | 0.48 ± 0.06 |
| Cl19 | 1 | +7.500 ± 0.592 | 0.88 ± 0.04 |
| Cl20 | 1 | -7.353 ± 0.559 | 0.98 ± 0.02 |
| Cl21 | 1 | -0.681 ± 0.009 | 0.10 ± 0.02 |
| Cl22 | 1 | +0.820 ± 0.047 | 1.00 ± 0.03 |
| Cl23 | 1 | +3.157 ± 0.047 | 0.29 ± <0.01 |
| Cl24 | 1 | -0.798 ± 0.018 | 0.76 ± 0.07 |
| Mn1 | 1 | +1.341 ± 0.018 | 0.15 ± 0.03 |
| Mn2 | 1 | -1.152 ± 0.064 | 0.84 ± 0.01 |
| Co1 | 1 | -4.725 ± 0.194 | 0.61 ± 0.05 |
| Sr1 | 1 | -2.362 ± 0.315 | 0.59 ± 0.04 |
| Sr2 | 1 | -0.960 ± 0.085 | 0.84 ± 0.07 |
| Sr3 | 1 | -0.738 ± 0.060 | 0.47 ± 0.07 |
| Sr4 | 1 | +1.512 ± 0.132 | 0.39 ± 0.03 |
| Sr5 | 1 | +1.089 ± 0.082 | 0.30 ± 0.04 |
| Sr6 | 1 | +0.747 ± 0.054 | 0.99 ± 0.02 |

| Site | Nucleus | C_Q (MHz) | Lines with no applied or hyperfine field (MHz) |
| --- | --- | --- | --- |
| Cl1 | ³⁵Cl | +2.30 ± 0.07 | 1.15 |
| Cl2 | ³⁵Cl | +1.07 ± 0.01 | 0.54 |
| Cl3 | ³⁵Cl | +17.22 ± 1.22 | 9.69 |
| Cl4 | ³⁵Cl | -8.28 ± 0.74 | 4.26 |
| Cl5 | ³⁵Cl | +1.31 ± 0.15 | 0.71 |
| Cl6 | ³⁵Cl | -9.72 ± 0.87 | 5.19 |
| Cl7 | ³⁵Cl | +1.15 ± 0.15 | 0.64 |
| Cl8 | ³⁵Cl | +0.929 ± 0.024 | 0.530 |
| Cl9 | ³⁵Cl | +18.25 ± 1.22 | 9.90 |
| Cl10 | ³⁵Cl | -10.19 ± 0.93 | 5.12 |
| Cl11 | ³⁵Cl | +1.88 ± 0.07 | 0.96 |
| Cl12 | ³⁵Cl | -9.92 ± 0.89 | 5.07 |
| Cl13 | ³⁵Cl | -5.61 ± 0.03 | 2.84 |
| Cl14 | ³⁵Cl | +14.96 ± 1.13 | 8.49 |
| Cl15 | ³⁵Cl | +1.48 ± 0.01 | 0.74 |
| Cl16 | ³⁵Cl | -2.86 ± 0.06 | 1.54 |
| Cl17 | ³⁵Cl | -14.68 ± 1.12 | 8.21 |
| Cl18 | ³⁵Cl | -2.13 ± 0.16 | 1.11 |
| Cl19 | ³⁵Cl | -14.82 ± 1.17 | 8.30 |
| Cl20 | ³⁵Cl | +14.53 ± 1.10 | 8.35 |
| Cl21 | ³⁵Cl | +1.34 ± 0.02 | 0.67 |
| Cl22 | ³⁵Cl | -1.62 ± 0.09 | 0.94 |
| Cl23 | ³⁵Cl | -6.24 ± 0.09 | 3.16 |
| Cl24 | ³⁵Cl | +1.58 ± 0.03 | 0.86 |
| Mn1 | ⁵⁵Mn | +10.70 ± 0.14 | 1.65, 3.20 |
| Mn2 | ⁵⁵Mn | -9.19 ± 0.51 | 2.18, 2.50 |
| Co1 | ⁵⁹Co | -48.0 ± 2.0 | 6.5, 6.3, 9.9 |
| Sr1 | ⁸⁷Sr | -17.42 ± 2.33 | 1.81, 1.39, 2.03, 2.82 |
| Sr2 | ⁸⁷Sr | -7.08 ± 0.63 | 0.95, 0.65, 0.77, 1.11 |
| Sr3 | ⁸⁷Sr | -5.44 ± 0.44 | 0.48, 0.42, 0.65, 0.89 |
| Sr4 | ⁸⁷Sr | +11.15 ± 0.98 | 0.87, 0.86, 1.35, 1.84 |
| Sr5 | ⁸⁷Sr | +8.03 ± 0.61 | 0.53, 0.63, 0.99, 1.33 |
| Sr6 | ⁸⁷Sr | +5.51 ± 0.40 | 0.83, 0.57, 0.57, 0.84 |

A contact field is the valence coupling A_tot and the core's A_1c together. The table's values are r²SCAN's, but for its last column. At Mn2 the field is (3.901 + (-5.787)) × 17.000 = -32.06 T. A negative field opposes the cell's net magnetic moment. Moments are those inside a sphere round each atom.

| Site | Moment (μB) | Valence part (T) | Core part (T) | Contact field (T) | Largest dipolar part (T) | Contact field in LAK (T) |
| --- | --- | --- | --- | --- | --- | --- |
| Cl1 | +0.000 | +0.05 | +0.00 | +0.05 ± <0.01 | +0.24 | +0.05 |
| Cl2 | +0.000 | -0.02 | +0.00 | -0.02 ± 0.02 | +0.24 | -0.03 |
| Cl3 | +0.043 | +6.92 | -0.10 | +6.82 ± 0.68 | +1.15 | +7.50 |
| Cl4 | +0.021 | +3.52 | -0.05 | +3.47 ± 0.42 | +0.78 | +3.89 |
| Cl5 | -0.011 | -0.53 | +0.05 | -0.48 ± 0.36 | -0.08 | -0.83 |
| Cl6 | +0.008 | +2.64 | +0.00 | +2.64 ± 0.05 | +0.55 | +2.58 |
| Cl7 | +0.000 | +0.05 | +0.00 | +0.05 ± <0.01 | +0.31 | +0.05 |
| Cl8 | -0.006 | -0.31 | +0.02 | -0.29 ± 0.19 | +0.19 | -0.48 |
| Cl9 | +0.038 | +5.93 | -0.09 | +5.85 ± 0.46 | +1.04 | +6.31 |
| Cl10 | +0.028 | +4.35 | -0.07 | +4.28 ± 0.58 | +0.74 | +4.86 |
| Cl11 | -0.019 | -1.22 | +0.09 | -1.14 ± 0.68 | -0.31 | -1.82 |
| Cl12 | +0.013 | +3.09 | -0.02 | +3.08 ± <0.01 | +0.88 | +3.08 |
| Cl13 | -0.003 | +1.46 | +0.03 | +1.50 ± 0.41 | +0.67 | +1.09 |
| Cl14 | +0.025 | +6.09 | -0.02 | +6.07 ± 0.54 | +0.50 | +6.61 |
| Cl15 | -0.007 | -0.49 | +0.03 | -0.46 ± 0.22 | +0.19 | -0.68 |
| Cl16 | -0.016 | -0.77 | +0.07 | -0.70 ± 0.63 | -0.24 | -1.33 |
| Cl17 | +0.038 | +3.40 | -0.14 | +3.26 ± 0.49 | +1.50 | +3.76 |
| Cl18 | +0.001 | +0.10 | +0.00 | +0.10 ± 0.02 | +0.26 | +0.08 |
| Cl19 | +0.026 | +2.26 | -0.09 | +2.18 ± 0.05 | +1.68 | +2.12 |
| Cl20 | +0.034 | +6.80 | -0.05 | +6.75 ± 0.83 | +0.60 | +7.58 |
| Cl21 | +0.000 | +0.00 | +0.00 | +0.00 ± 0.03 | +0.24 | -0.03 |
| Cl22 | -0.011 | -0.63 | +0.05 | -0.58 ± 0.42 | +0.10 | -1.00 |
| Cl23 | +0.019 | +3.23 | -0.03 | +3.20 ± 0.31 | +0.93 | +3.50 |
| Cl24 | +0.000 | +0.02 | +0.00 | +0.02 ± 0.02 | +0.31 | +0.00 |
| Mn1 | +4.514 | +66.71 | -98.28 | -31.57 ± 4.23 | -0.33 | -27.34 |
| Mn2 | +4.518 | +66.32 | -98.38 | -32.06 ± 4.39 | +0.26 | -27.68 |
| Co1 | +2.666 | +51.63 | -73.49 | -21.86 ± 5.32 | -3.95 | -27.18 |
| Sr1 | +0.003 | +1.05 | +0.00 | +1.05 ± 0.07 | -0.05 | +0.99 |
| Sr2 | +0.001 | +0.56 | +0.00 | +0.56 ± 0.03 | +0.19 | +0.53 |
| Sr3 | +0.000 | +0.14 | +0.00 | +0.14 ± 0.03 | +0.24 | +0.17 |
| Sr4 | +0.000 | +0.26 | +0.00 | +0.26 ± 0.07 | +0.03 | +0.32 |
| Sr5 | +0.000 | +0.03 | +0.00 | +0.03 ± 0.03 | +0.31 | +0.07 |
| Sr6 | +0.000 | +0.19 | +0.00 | +0.19 ± 0.03 | +0.33 | +0.22 |

### SrCl2, a competing phase

Within 0.02 Å its space group is Fm-3m, and its cell of 3 atoms has these vectors in Å, which fix x, y and z: a₁ = (0.0000, 3.4758, 3.4758); a₂ = (3.4758, 0.0000, 3.4758); a₃ = (3.4758, 3.4758, 0.0000). Each atom's number in VASP's tables for this cell (a supercell has its own), its site and its fractional coordinates are:

```
  1 Cl1   0.75000 0.75000 0.75000
  2 Cl1   0.25000 0.25000 0.25000
  3 Sr1   0.00000 0.00000 0.00000
```

| Site | Atoms in the cell | Neighbours (within 1.2 times either atom's nearest, as they are or scaled by covalent radii, with no atom but hydrogen between; a cation among anions lists only those) |
| --- | --- | --- |
| Cl1 | 2 | 4 Sr at 3.01 Å; 6 Cl at 3.48 Å |
| Sr1 | 1 | 8 Cl at 3.01 Å |

The main run is in r²SCAN, on a 6×6×6 mesh of k-points. Its settings, its last cycles and its gradients are:

```
ENCUT = 600
LASPH = True
EDIFF = 6e-07
ISMEAR = 0
SIGMA = 0.03
METAGGA = R2SCAN
LEFG = True

       N       E                     dE             d eps       ncg     rms          rms(c)
DAV:   6    -0.404283657882E+02   -0.46816E-05   -0.30628E-06  1264   0.111E-02    0.316E-02
DAV:   7    -0.404283669693E+02   -0.11810E-05   -0.61080E-07  1296   0.472E-03    0.340E-03
DAV:   8    -0.404283665832E+02    0.38604E-06   -0.54931E-08  1056   0.123E-03
   1 F= -.40428367E+02 E0= -.40428367E+02  d E =-.719669E-24

Electric field gradients (V/A^2)
---------------------------------------------------------------------
 ion       V_xx      V_yy      V_zz      V_xy      V_xz      V_yz
---------------------------------------------------------------------
   1      -0.000    -0.000     0.000     0.002     0.002     0.002
   2      -0.000    -0.000     0.000     0.002     0.002     0.002
   3       0.000     0.000    -0.000     0.000     0.000     0.000
```

For an error bar it is repeated in LAK, on a 6×6×6 mesh of k-points. Its settings, its last cycles and its gradients are:

```
ENCUT = 600
LASPH = True
EDIFF = 6e-07
ISMEAR = 0
SIGMA = 0.03
METAGGA = LAK
LEFG = True

       N       E                     dE             d eps       ncg     rms          rms(c)
DAV:   8     0.770022921290E+01    0.23449E-05   -0.75578E-07  1360   0.478E-03    0.607E-03
DAV:   9     0.770022855903E+01   -0.65386E-06   -0.13098E-07   800   0.254E-03    0.259E-04
DAV:  10     0.770022848891E+01   -0.70120E-07   -0.49729E-09   640   0.454E-04
   1 F= 0.77002285E+01 E0= 0.77002285E+01  d E =-.127110E-19

Electric field gradients (V/A^2)
---------------------------------------------------------------------
 ion       V_xx      V_yy      V_zz      V_xy      V_xz      V_yz
---------------------------------------------------------------------
   1       0.000     0.000    -0.000     0.002     0.002     0.002
   2       0.000     0.000    -0.000     0.002     0.002     0.002
   3      -0.000    -0.000     0.000    -0.000    -0.000    -0.000
```

Every gradient is under 0.005×10²¹ V/m², which is the numerical noise.

| Site | Atoms | Vzz (10²¹ V/m²) | η |
| --- | --- | --- | --- |
| Cl1 | 2 | +0.000 ± <0.001 | none |
| Sr1 | 1 | +0.000 ± <0.001 | none |

### EuCl2, a competing phase

Within 0.02 Å its space group is Pnma, and its cell of 12 atoms has these vectors in Å, which fix x, y and z: a₁ = (0.0000, -4.4297, 0.0000); a₂ = (-7.4366, 0.0000, 0.0000); a₃ = (0.0000, 0.0000, -8.8967). Each atom's number in VASP's tables for this cell (a supercell has its own), its site and its fractional coordinates are:

```
  1 Cl1   0.75000 0.97524 0.83356
  2 Cl1   0.25000 0.02476 0.16644
  3 Cl1   0.75000 0.47524 0.66644
  4 Cl1   0.25000 0.52476 0.33356
  5 Cl2   0.25000 0.64345 0.92891
  6 Cl2   0.75000 0.35655 0.07109
  7 Cl2   0.25000 0.14345 0.57109
  8 Cl2   0.75000 0.85655 0.42891
  9 Eu1   0.75000 0.75046 0.11797
 10 Eu1   0.25000 0.24954 0.88203
 11 Eu1   0.75000 0.25046 0.38203
 12 Eu1   0.25000 0.74954 0.61797
```

| Site | Atoms in the cell | Neighbours (within 1.2 times either atom's nearest, as they are or scaled by covalent radii, with no atom but hydrogen between; a cation among anions lists only those) |
| --- | --- | --- |
| Cl1 | 4 | 5 Eu at 3.03–3.38 Å; 5 Cl at 3.42–3.54 Å |
| Cl2 | 4 | 4 Eu at 2.88–2.96 Å; 7 Cl at 3.33–3.54 Å |
| Eu1 | 4 | 9 Cl at 2.88–3.38 Å |

The main run is in r²SCAN+U, on a 5×3×3 mesh of k-points. Its settings, its last cycles and its gradients are:

```
ENCUT = 600
LASPH = True
EDIFF = 2.4e-06
ISMEAR = 0
SIGMA = 0.03
ISPIN = 2
LDAU = True
LDAUL = -1 3
LDAUU = 0.0 4.1
METAGGA = R2SCAN
LEFG = True
LHYPERFINE = True
NGYROMAG = 1 1

       N       E                     dE             d eps       ncg     rms          rms(c)
DAV:  29    -0.237659145356E+03   -0.34466E-05   -0.39916E-05  3516   0.150E-02    0.247E-02
DAV:  30    -0.237659147585E+03   -0.22292E-05   -0.27885E-05  3436   0.104E-02    0.236E-02
DAV:  31    -0.237659148848E+03   -0.12636E-05   -0.18164E-05  3364   0.106E-02
   1 F= -.23765915E+03 E0= -.23765915E+03  d E =-.364199E-14  mag=    28.0000

Electric field gradients (V/A^2)
---------------------------------------------------------------------
 ion       V_xx      V_yy      V_zz      V_xy      V_xz      V_yz
---------------------------------------------------------------------
   1       1.735    10.972   -12.707     0.000    12.051    -0.000
   2       1.735    10.972   -12.707    -0.000    12.051     0.000
   3       1.735    10.972   -12.707     0.000   -12.051    -0.000
   4       1.735    10.972   -12.707     0.000   -12.051     0.000
   5      -6.111   -12.643    18.755     0.000    13.752    -0.000
   6      -6.111   -12.643    18.755     0.000    13.752    -0.000
   7      -6.111   -12.643    18.755    -0.000   -13.752    -0.000
   8      -6.111   -12.643    18.755    -0.000   -13.752     0.000
   9      21.453     8.798   -30.251    -0.000   -55.021    -0.000
  10      21.453     8.798   -30.251    -0.000   -55.021    -0.000
  11      21.453     8.798   -30.251     0.000    55.021    -0.000
  12      21.453     8.798   -30.251    -0.000    55.021    -0.000
```

For an error bar it is repeated in LAK+U, on a 5×3×3 mesh of k-points. Its settings, its last cycles and its gradients are:

```
ENCUT = 600
LASPH = True
EDIFF = 2.4e-06
ISMEAR = 0
SIGMA = 0.03
ISPIN = 2
LDAU = True
LDAUL = -1 3
LDAUU = 0.0 4.1
METAGGA = LAK
LEFG = True
LHYPERFINE = True
NGYROMAG = 1 1

       N       E                     dE             d eps       ncg     rms          rms(c)
DAV:  43     0.120177059497E+03   -0.67791E-05   -0.10574E-05  4644   0.127E-02    0.481E-02
DAV:  44     0.120177056420E+03   -0.30766E-05   -0.33217E-06  3772   0.130E-02    0.640E-02
DAV:  45     0.120177055801E+03   -0.61925E-06   -0.23499E-06  3236   0.849E-03
   1 F= 0.12017706E+03 E0= 0.12017706E+03  d E =-.203309E-35  mag=    28.0000

Electric field gradients (V/A^2)
---------------------------------------------------------------------
 ion       V_xx      V_yy      V_zz      V_xy      V_xz      V_yz
---------------------------------------------------------------------
   1       1.301    10.332   -11.632     0.000    11.896    -0.000
   2       1.301    10.332   -11.632     0.000    11.896    -0.000
   3       1.301    10.332   -11.632     0.000   -11.896    -0.000
   4       1.301    10.332   -11.632     0.000   -11.896    -0.000
   5      -5.866   -11.970    17.836    -0.000    13.095    -0.000
   6      -5.866   -11.970    17.836    -0.000    13.095    -0.000
   7      -5.866   -11.970    17.836     0.000   -13.095    -0.000
   8      -5.866   -11.970    17.836     0.000   -13.095    -0.000
   9      23.613    10.064   -33.677     0.000   -61.410     0.000
  10      23.613    10.064   -33.677    -0.000   -61.410     0.000
  11      23.613    10.064   -33.677     0.000    61.410     0.000
  12      23.613    10.064   -33.677    -0.000    61.410     0.000
```

In r²SCAN, every nucleus was given a gyromagnetic ratio of 1 MHz/T, so a coupling in MHz, times half of the cell's moment of 28.000 μB, is a field in tesla.

```
Fermi contact (isotropic) hyperfine coupling parameter (MHz)
 -------------------------------------------------------------
  ion      A_pw      A_1PS     A_1AE     A_1c      A_tot
 -------------------------------------------------------------
   1       0.005     0.005    -0.068     0.007    -0.068
   2       0.005     0.005    -0.068     0.007    -0.068
   3       0.005     0.005    -0.068     0.007    -0.068
   4       0.005     0.005    -0.068     0.007    -0.068
   5       0.006     0.006    -0.153     0.008    -0.152
   6       0.006     0.006    -0.153     0.008    -0.152
   7       0.006     0.006    -0.153     0.008    -0.152
   8       0.006     0.006    -0.153     0.008    -0.152
   9       7.071     7.076    37.021   -23.692    37.015
  10       7.071     7.076    37.021   -23.692    37.015
  11       7.071     7.076    37.021   -23.692    37.015
  12       7.071     7.076    37.021   -23.692    37.015

Dipolar hyperfine coupling parameters (MHz)
 ---------------------------------------------------------------------
  ion      A_xx      A_yy      A_zz      A_xy      A_xz      A_yz
 ---------------------------------------------------------------------
   1       0.000     0.002    -0.002    -0.000     0.003    -0.000
   2       0.000     0.002    -0.002    -0.000     0.003    -0.000
   3       0.000     0.002    -0.002     0.000    -0.003     0.000
   4       0.000     0.002    -0.002     0.000    -0.003     0.000
   5       0.001    -0.001     0.000     0.000     0.000     0.000
   6       0.001    -0.001     0.000     0.000     0.000     0.000
   7       0.001    -0.001     0.000    -0.000    -0.000    -0.000
   8       0.001    -0.001     0.000    -0.000    -0.000    -0.000
   9       0.000     0.001    -0.001    -0.000    -0.004    -0.000
  10       0.000     0.001    -0.001    -0.000    -0.004    -0.000
  11       0.000     0.001    -0.001    -0.000     0.004    -0.000
  12       0.000     0.001    -0.001    -0.000     0.004    -0.000
```

In LAK, every nucleus was given a gyromagnetic ratio of 1 MHz/T, so a coupling in MHz, times half of the cell's moment of 28.000 μB, is a field in tesla.

```
Fermi contact (isotropic) hyperfine coupling parameter (MHz)
 -------------------------------------------------------------
  ion      A_pw      A_1PS     A_1AE     A_1c      A_tot
 -------------------------------------------------------------
   1       0.005     0.005    -0.118     0.007    -0.117
   2       0.005     0.005    -0.118     0.007    -0.117
   3       0.005     0.005    -0.118     0.007    -0.117
   4       0.005     0.005    -0.118     0.007    -0.117
   5       0.007     0.006    -0.225     0.008    -0.225
   6       0.007     0.006    -0.225     0.008    -0.225
   7       0.007     0.006    -0.225     0.008    -0.225
   8       0.007     0.006    -0.225     0.008    -0.225
   9       7.041     7.053    48.579   -23.644    48.566
  10       7.041     7.053    48.579   -23.644    48.566
  11       7.041     7.053    48.579   -23.644    48.566
  12       7.041     7.053    48.579   -23.644    48.566

Dipolar hyperfine coupling parameters (MHz)
 ---------------------------------------------------------------------
  ion      A_xx      A_yy      A_zz      A_xy      A_xz      A_yz
 ---------------------------------------------------------------------
   1       0.001     0.001    -0.002    -0.000     0.003    -0.000
   2       0.001     0.001    -0.002    -0.000     0.003    -0.000
   3       0.001     0.001    -0.002     0.000    -0.003     0.000
   4       0.001     0.001    -0.002     0.000    -0.003     0.000
   5       0.001    -0.001    -0.000     0.000     0.000     0.000
   6       0.001    -0.001    -0.000     0.000     0.000     0.000
   7       0.001    -0.001    -0.000    -0.000    -0.000    -0.000
   8       0.001    -0.001    -0.000    -0.000    -0.000    -0.000
   9       0.003     0.003    -0.006    -0.000    -0.014    -0.000
  10       0.003     0.003    -0.006    -0.000    -0.014    -0.000
  11       0.003     0.003    -0.006    -0.000     0.014    -0.000
  12       0.003     0.003    -0.006    -0.000     0.014    -0.000
```

At Cl2, atom 5 of the table, the tensor's principal values are -12.22, -12.64 and 24.86 V/Å². As 1 V/Å² is 10²⁰ V/m², Vzz = 2.486×10²¹ V/m², and η = |-1.222 − (-1.264)|/2.486 = 0.02. Its coupling is C_Q = eQVzz/h = 0.02418 × (-81.7) × (2.486) = -4.911 MHz.

| Site | Atoms | Vzz (10²¹ V/m²) | η |
| --- | --- | --- | --- |
| Cl1 | 4 | -1.953 ± 0.083 | 0.12 ± 0.02 |
| Cl2 | 4 | +2.486 ± 0.121 | 0.02 ± <0.01 |

| Site | Nucleus | C_Q (MHz) | Lines with no applied or hyperfine field (MHz) |
| --- | --- | --- | --- |
| Cl1 | ³⁵Cl | +3.86 ± 0.16 | 1.93 |
| Cl2 | ³⁵Cl | -4.91 ± 0.24 | 2.46 |

A contact field is the valence coupling A_tot and the core's A_1c together. The table's values are r²SCAN's, but for its last column. At Cl2 the field is (-0.152 + (0.008)) × 14.000 = -2.02 T. A negative field opposes the cell's net magnetic moment. Moments are those inside a sphere round each atom.

| Site | Moment (μB) | Valence part (T) | Core part (T) | Contact field (T) | Largest dipolar part (T) | Contact field in LAK (T) |
| --- | --- | --- | --- | --- | --- | --- |
| Cl1 | -0.023 | -0.95 | +0.10 | -0.85 ± 0.69 | -0.06 | -1.54 |
| Cl2 | -0.026 | -2.13 | +0.11 | -2.02 ± 1.02 | +0.01 | -3.04 |

### MnCl2, a competing phase

Within 0.02 Å its space group is R-3m, and its cell of 3 atoms has these vectors in Å, which fix x, y and z: a₁ = (-1.8334, 3.1755, 0.0000); a₂ = (1.8334, 3.1755, 0.0000); a₃ = (-1.8334, -1.0585, -5.8135). Each atom's number in VASP's tables for this cell (a supercell has its own), its site and its fractional coordinates are:

```
  1 Cl1   0.25369 0.49263 0.23894
  2 Cl1   0.74631 0.50737 0.76106
  3 Mn1   0.00000 0.00000 0.00000
```

| Site | Atoms in the cell | Neighbours (within 1.2 times either atom's nearest, as they are or scaled by covalent radii, with no atom but hydrogen between; a cation among anions lists only those) |
| --- | --- | --- |
| Cl1 | 2 | 3 Mn at 2.53 Å |
| Mn1 | 1 | 6 Cl at 2.53 Å |

The main run is in r²SCAN+U, on a 7×8×4 mesh of k-points. Its settings, its last cycles and its gradients are:

```
ENCUT = 600
LASPH = True
EDIFF = 6e-07
ISMEAR = 0
SIGMA = 0.03
ISPIN = 2
LDAU = True
LDAUL = -1 2
LDAUU = 0.0 3.0
METAGGA = R2SCAN
LEFG = True
LHYPERFINE = True
NGYROMAG = 1 1

       N       E                     dE             d eps       ncg     rms          rms(c)
DAV:  20    -0.325674014748E+02    0.11152E-05   -0.14246E-07  6776   0.988E-03    0.815E-04
DAV:  21    -0.325674023620E+02   -0.88721E-06   -0.95343E-08  6616   0.103E-02    0.755E-04
DAV:  22    -0.325674025599E+02   -0.19796E-06   -0.52684E-08  6408   0.103E-02
   1 F= -.32567403E+02 E0= -.32567403E+02  d E =-.480112E-85  mag=     5.0000

Electric field gradients (V/A^2)
---------------------------------------------------------------------
 ion       V_xx      V_yy      V_zz      V_xy      V_xz      V_yz
---------------------------------------------------------------------
   1      10.104    10.103   -20.207     0.000     0.000     0.000
   2      10.104    10.103   -20.207     0.000     0.000     0.000
   3      -3.646    -3.653     7.299    -0.001    -0.000    -0.000
```

For an error bar it is repeated in LAK+U, on a 7×8×4 mesh of k-points. Its settings, its last cycles and its gradients are:

```
ENCUT = 600
LASPH = True
EDIFF = 6e-07
ISMEAR = 0
SIGMA = 0.03
ISPIN = 2
LDAU = True
LDAUL = -1 2
LDAUU = 0.0 3.0
METAGGA = LAK
LEFG = True
LHYPERFINE = True
NGYROMAG = 1 1

       N       E                     dE             d eps       ncg     rms          rms(c)
DAV:  18    -0.388098874730E+01    0.36194E-05   -0.12979E-06 11552   0.109E-02    0.691E-03
DAV:  19    -0.388100312525E+01   -0.14378E-04   -0.44666E-07  9952   0.248E-02    0.434E-03
DAV:  20    -0.388100320212E+01   -0.76865E-07   -0.42722E-07  8832   0.818E-03
   1 F= -.38810032E+01 E0= -.38810032E+01  d E =-.107235E-92  mag=     5.0000

Electric field gradients (V/A^2)
---------------------------------------------------------------------
 ion       V_xx      V_yy      V_zz      V_xy      V_xz      V_yz
---------------------------------------------------------------------
   1       9.775     9.775   -19.550     0.000     0.000     0.000
   2       9.775     9.775   -19.550     0.000     0.000     0.000
   3      -2.592    -2.598     5.190    -0.001    -0.001    -0.000
```

In r²SCAN, every nucleus was given a gyromagnetic ratio of 1 MHz/T, so a coupling in MHz, times half of the cell's moment of 5.000 μB, is a field in tesla.

```
Fermi contact (isotropic) hyperfine coupling parameter (MHz)
 -------------------------------------------------------------
  ion      A_pw      A_1PS     A_1AE     A_1c      A_tot
 -------------------------------------------------------------
   1      -0.068    -0.066     3.886    -0.073     3.884
   2      -0.068    -0.066     3.886    -0.073     3.884
   3      23.632    23.633    27.498   -39.183    27.497

Dipolar hyperfine coupling parameters (MHz)
 ---------------------------------------------------------------------
  ion      A_xx      A_yy      A_zz      A_xy      A_xz      A_yz
 ---------------------------------------------------------------------
   1      -0.018    -0.018     0.036     0.000    -0.000     0.000
   2      -0.018    -0.018     0.036     0.000    -0.000     0.000
   3       0.114     0.114    -0.228    -0.000     0.000    -0.000
```

In LAK, every nucleus was given a gyromagnetic ratio of 1 MHz/T, so a coupling in MHz, times half of the cell's moment of 5.000 μB, is a field in tesla.

```
Fermi contact (isotropic) hyperfine coupling parameter (MHz)
 -------------------------------------------------------------
  ion      A_pw      A_1PS     A_1AE     A_1c      A_tot
 -------------------------------------------------------------
   1      -0.077    -0.078     4.332    -0.092     4.333
   2      -0.077    -0.078     4.332    -0.092     4.333
   3      23.781    23.773    30.307   -39.245    30.315

Dipolar hyperfine coupling parameters (MHz)
 ---------------------------------------------------------------------
  ion      A_xx      A_yy      A_zz      A_xy      A_xz      A_yz
 ---------------------------------------------------------------------
   1       0.016     0.016    -0.033     0.000     0.000     0.000
   2       0.016     0.016    -0.033     0.000     0.000     0.000
   3       0.132     0.132    -0.264    -0.000     0.000    -0.000
```

At Mn1, atom 3 of the table, the tensor's principal values are -3.65, -3.65 and 7.30 V/Å². As 1 V/Å² is 10²⁰ V/m², Vzz = 0.730×10²¹ V/m², and η = |-0.365 − (-0.365)|/0.730 = 0.00. Its coupling is C_Q = eQVzz/h = 0.02418 × (330) × (0.730) = 5.824 MHz.

| Site | Atoms | Vzz (10²¹ V/m²) | η |
| --- | --- | --- | --- |
| Cl1 | 2 | -2.021 ± 0.066 | 0.00 ± <0.01 |
| Mn1 | 1 | +0.730 ± 0.211 | 0.00 ± <0.01 |

| Site | Nucleus | C_Q (MHz) | Lines with no applied or hyperfine field (MHz) |
| --- | --- | --- | --- |
| Cl1 | ³⁵Cl | +3.99 ± 0.13 | 2.00 |
| Mn1 | ⁵⁵Mn | +5.82 ± 1.68 | 0.87, 1.75 |

A contact field is the valence coupling A_tot and the core's A_1c together. The table's values are r²SCAN's, but for its last column. At Mn1 the field is (27.497 + (-39.183)) × 2.500 = -29.21 T. A negative field opposes the cell's net magnetic moment. Moments are those inside a sphere round each atom.

| Site | Moment (μB) | Valence part (T) | Core part (T) | Contact field (T) | Largest dipolar part (T) | Contact field in LAK (T) |
| --- | --- | --- | --- | --- | --- | --- |
| Cl1 | +0.073 | +9.71 | -0.18 | +9.53 ± 1.08 | +0.09 | +10.60 |
| Mn1 | +4.542 | +68.74 | -97.96 | -29.21 ± 6.89 | -0.57 | -22.32 |

### CoCl2, a competing phase

Within 0.02 Å its space group is P-3m1, and its cell of 3 atoms has these vectors in Å, which fix x, y and z: a₁ = (3.5287, 0.0000, 0.0000); a₂ = (-1.7644, 3.0560, 0.0000); a₃ = (0.0000, 0.0000, 5.6982). Each atom's number in VASP's tables for this cell (a supercell has its own), its site and its fractional coordinates are:

```
  1 Cl1   0.33333 0.66667 0.26789
  2 Cl1   0.66667 0.33333 0.73211
  3 Co1   0.00000 0.00000 0.50000
```

| Site | Atoms in the cell | Neighbours (within 1.2 times either atom's nearest, as they are or scaled by covalent radii, with no atom but hydrogen between; a cation among anions lists only those) |
| --- | --- | --- |
| Cl1 | 2 | 3 Co at 2.43 Å |
| Co1 | 1 | 6 Cl at 2.43 Å |

The main run is in r²SCAN+U, on a 8×8×4 mesh of k-points. Its settings, its last cycles and its gradients are:

```
ENCUT = 600
LASPH = True
EDIFF = 6e-07
ISMEAR = 0
SIGMA = 0.03
ISPIN = 2
LDAU = True
LDAUL = -1 2
LDAUU = 0.0 3.0
METAGGA = R2SCAN
LEFG = True
LHYPERFINE = True
NGYROMAG = 1 1

       N       E                     dE             d eps       ncg     rms          rms(c)
DAV:  20    -0.284413788544E+02   -0.18311E-04   -0.33646E-05  4688   0.213E-01    0.456E-03
DAV:  21    -0.284413799599E+02   -0.11055E-05   -0.11986E-06  3192   0.343E-02    0.197E-03
DAV:  22    -0.284413799915E+02   -0.31556E-07   -0.44749E-07  2480   0.234E-02
   1 F= -.28441380E+02 E0= -.28441380E+02  d E =-.461166E-51  mag=     3.0000

Electric field gradients (V/A^2)
---------------------------------------------------------------------
 ion       V_xx      V_yy      V_zz      V_xy      V_xz      V_yz
---------------------------------------------------------------------
   1      10.801    10.800   -21.602    -0.001    -0.000    -0.000
   2      10.801    10.800   -21.602    -0.001    -0.000    -0.000
   3     -41.720   -41.715    83.435     0.005     0.000     0.000
```

For an error bar it is repeated in LAK+U, on a 8×8×4 mesh of k-points. Its settings, its last cycles and its gradients are:

```
ENCUT = 600
LASPH = True
EDIFF = 6e-07
ISMEAR = 0
SIGMA = 0.03
ISPIN = 2
LDAU = True
LDAUL = -1 2
LDAUU = 0.0 3.0
METAGGA = LAK
LEFG = True
LHYPERFINE = True
NGYROMAG = 1 1

       N       E                     dE             d eps       ncg     rms          rms(c)
DAV:  21     0.345814293204E+01   -0.96122E-05   -0.21844E-06  3512   0.515E-02    0.261E-03
DAV:  22     0.345814176448E+01   -0.11676E-05   -0.42954E-07  2544   0.314E-02    0.124E-03
DAV:  23     0.345814161811E+01   -0.14637E-06   -0.34289E-07  2296   0.157E-02
   1 F= 0.34581416E+01 E0= 0.34581416E+01  d E =-.222200E-34  mag=     3.0000

Electric field gradients (V/A^2)
---------------------------------------------------------------------
 ion       V_xx      V_yy      V_zz      V_xy      V_xz      V_yz
---------------------------------------------------------------------
   1      10.158    10.157   -20.315    -0.000    -0.000    -0.000
   2      10.158    10.157   -20.315    -0.000    -0.000    -0.000
   3     -40.605   -40.600    81.205     0.005     0.000     0.000
```

In r²SCAN, every nucleus was given a gyromagnetic ratio of 1 MHz/T, so a coupling in MHz, times half of the cell's moment of 3.000 μB, is a field in tesla.

```
Fermi contact (isotropic) hyperfine coupling parameter (MHz)
 -------------------------------------------------------------
  ion      A_pw      A_1PS     A_1AE     A_1c      A_tot
 -------------------------------------------------------------
   1      -0.182    -0.171     6.050    -0.226     6.039
   2      -0.182    -0.171     6.050    -0.226     6.039
   3      31.875    31.880    32.453   -49.486    32.448

Dipolar hyperfine coupling parameters (MHz)
 ---------------------------------------------------------------------
  ion      A_xx      A_yy      A_zz      A_xy      A_xz      A_yz
 ---------------------------------------------------------------------
   1      -0.133    -0.133     0.266     0.000    -0.000     0.000
   2      -0.133    -0.133     0.266     0.000    -0.000     0.000
   3      -2.056    -2.056     4.113    -0.000    -0.000    -0.000
```

In LAK, every nucleus was given a gyromagnetic ratio of 1 MHz/T, so a coupling in MHz, times half of the cell's moment of 3.000 μB, is a field in tesla.

```
Fermi contact (isotropic) hyperfine coupling parameter (MHz)
 -------------------------------------------------------------
  ion      A_pw      A_1PS     A_1AE     A_1c      A_tot
 -------------------------------------------------------------
   1      -0.182    -0.178     6.787    -0.239     6.783
   2      -0.182    -0.178     6.787    -0.239     6.783
   3      32.599    32.567    30.921   -50.547    30.952

Dipolar hyperfine coupling parameters (MHz)
 ---------------------------------------------------------------------
  ion      A_xx      A_yy      A_zz      A_xy      A_xz      A_yz
 ---------------------------------------------------------------------
   1      -0.089    -0.089     0.178    -0.000    -0.000    -0.000
   2      -0.089    -0.089     0.178    -0.000    -0.000    -0.000
   3      -1.997    -1.997     3.994    -0.000    -0.000    -0.000
```

At Co1, atom 3 of the table, the tensor's principal values are -41.71, -41.72 and 83.44 V/Å². As 1 V/Å² is 10²⁰ V/m², Vzz = 8.344×10²¹ V/m², and η = |-4.171 − (-4.172)|/8.344 = 0.00. Its coupling is C_Q = eQVzz/h = 0.02418 × (420) × (8.344) = 84.733 MHz.

| Site | Atoms | Vzz (10²¹ V/m²) | η |
| --- | --- | --- | --- |
| Cl1 | 2 | -2.160 ± 0.129 | 0.00 ± <0.01 |
| Co1 | 1 | +8.344 ± 0.223 | 0.00 ± <0.01 |

| Site | Nucleus | C_Q (MHz) | Lines with no applied or hyperfine field (MHz) |
| --- | --- | --- | --- |
| Cl1 | ³⁵Cl | +4.27 ± 0.25 | 2.13 |
| Co1 | ⁵⁹Co | +84.7 ± 2.3 | 6.1, 12.1, 18.2 |

A contact field is the valence coupling A_tot and the core's A_1c together. The table's values are r²SCAN's, but for its last column. At Co1 the field is (32.448 + (-49.486)) × 1.500 = -25.56 T. A negative field opposes the cell's net magnetic moment. Moments are those inside a sphere round each atom.

| Site | Moment (μB) | Valence part (T) | Core part (T) | Contact field (T) | Largest dipolar part (T) | Contact field in LAK (T) |
| --- | --- | --- | --- | --- | --- | --- |
| Cl1 | +0.102 | +9.06 | -0.34 | +8.72 ± 1.10 | +0.40 | +9.82 |
| Co1 | +2.699 | +48.67 | -74.23 | -25.56 ± 3.84 | +6.17 | -29.39 |

### Mössbauer parameters from our DFT code

A Mössbauer spectrum senses three things at a nucleus. The electrons' density there moves the centre of the lines, which is the isomer shift. An electric field gradient splits them through the nucleus's quadrupole moment, and a magnetic field splits them through its magnetic moment.

The VASP runs don't give the electrons' total density at a nucleus, so a second plane-wave program, our DFT code, was given the same cell and atomic positions for F1-161, F1-1 and EuCl2. It was set to use r²SCAN and HSE06, a cutoff of 500 eV, Gaussian smearing and no spin–orbit coupling, with the atoms held still. Its PAW datasets are its own defaults, not VASP's. It was given no Hubbard U, since a value found for VASP doesn't carry over to it, so for F1-161, F1-1 and EuCl2 the two programs also differ in that. Spins in F1-161, F1-1 and EuCl2 were collinear and started from the same moments as in VASP's runs for the field gradients.

Our DFT code returns values at every nucleus. Those at Eu, which this study treats as a Mössbauer element, are listed below, rounded and with the atoms numbered as in VASP's tables. The column 'density' is the electrons' density at the nucleus in e/Å³. The column 'spin' is the density of spin-up minus spin-down electrons there, inner shells included, in the same unit, and 'moment' is the atom's spin moment in μB. The last six columns are the Cartesian components of the electric field gradient in 10²¹ V/m².

```
F1-161, r²SCAN, 3×3×1 k-points, smearing of 0.03 eV
warnings on these values: gradients_without_spin_orbit, stability_check_not_made
atom site       density      spin  moment       xx       yy       zz       xy       xz       yz
  34 Eu1    3675784.971   22.2669   6.795   -0.431    1.663   -1.232    0.607   -0.339    1.744
  35 Eu2    3675782.846   22.2649   6.802    0.185    1.627   -1.813    0.052   -0.202    1.106
  36 Eu3    3675783.861   22.2659   6.795   -0.052    1.110   -1.058   -1.212    1.414    0.634

F1-161, HSE06, 3×3×1 k-points, smearing of 0.03 eV
warnings on these values: gradients_without_spin_orbit, seeded_moment_not_kept, stability_check_not_made
atom site       density      spin  moment       xx       yy       zz       xy       xz       yz
  34 Eu1    3670873.193    3.4304   6.898   -0.385    1.246   -0.861    0.479   -0.479    1.433
  35 Eu2    3670872.340    3.4089   6.899    0.255    1.337   -1.592    0.114   -0.246    0.906
  36 Eu3    3670872.894   -3.3489  -6.894   -0.002    0.651   -0.649   -1.202    1.502    0.239
```

```
F1-1, r²SCAN, 3×3×1 k-points, smearing of 0.03 eV
warnings on these values: gradients_without_spin_orbit
atom site       density      spin  moment       xx       yy       zz       xy       xz       yz
  34 Eu1    3675787.842   22.5883   6.790   -3.046   -0.165    3.211   -1.603    1.389    1.828
  35 Eu2    3675785.581   22.2577   6.795   -0.065    1.484   -1.420    0.079    0.564    2.252
  36 Eu3    3675786.993   22.3351   6.788   -2.190    1.340    0.849    2.077    0.075    0.361

F1-1, HSE06, 2×2×1 k-points, smearing of 0.03 eV
warnings on these values: gradients_without_spin_orbit, stability_check_not_made
atom site       density      spin  moment       xx       yy       zz       xy       xz       yz
  34 Eu1    3670875.273    3.7497   6.895   -2.048   -0.682    2.730   -2.721    1.394    1.411
  35 Eu2    3670872.597    3.4922   6.903   -0.107    1.069   -0.963    0.280    0.290    1.845
  36 Eu3    3670872.599    3.5662   6.901   -2.084    0.878    1.205    2.097    0.329   -0.131
```

```
EuCl2, r²SCAN, 4×3×2 k-points, smearing of 0.03 eV
warnings on these values: gradients_without_spin_orbit, stability_check_not_made
atom site       density      spin  moment       xx       yy       zz       xy       xz       yz
   9 Eu1    3675767.400   22.4681   6.875    2.317    0.950   -3.267    0.000   -5.870    0.000
  10 Eu1    3675767.400   22.4681   6.875    2.317    0.950   -3.267    0.000   -5.870    0.000
  11 Eu1    3675767.400   22.4681   6.875    2.317    0.950   -3.267    0.000    5.870    0.000
  12 Eu1    3675767.400   22.4681   6.875    2.317    0.950   -3.267    0.000    5.870    0.000

EuCl2, HSE06, 4×3×2 k-points, smearing of 0.03 eV
warnings on these values: gradients_without_spin_orbit, stability_check_not_made
atom site       density      spin  moment       xx       yy       zz       xy       xz       yz
   9 Eu1    3670873.051    3.5333   6.895    2.257    0.903   -3.160    0.000   -5.636    0.000
  10 Eu1    3670873.051    3.5333   6.895    2.257    0.903   -3.160    0.000   -5.636    0.000
  11 Eu1    3670873.051    3.5333   6.895    2.257    0.903   -3.160    0.000    5.636    0.000
  12 Eu1    3670873.051    3.5333   6.895    2.257    0.903   -3.160    0.000    5.636    0.000
```

The warning gradients_without_spin_orbit means that spin–orbit coupling, which was left out, can change the field gradients at and near heavy atoms. The warning stability_check_not_made means that the run didn't test whether a lower electronic state lies close to the one that it found.

Where a site has several atoms, its value is their mean. Where r²SCAN gives a and HSE06 gives b, the result is (a + b)/2 ± |a − b|/2. That ± shows how much the choice of functional matters, together with the k-mesh where the two runs' meshes differ. It leaves out any error that both runs share, such as from the structure or from the atoms' vibrations.

The isomer shift between two sites of one isotope is δ = α Δρ, where Δρ is the difference between the electrons' densities at their nuclei. The factor α depends on how the nucleus's size changes when it is excited, and can have either sign. These runs don't give α, so no shift is stated in mm/s, and whether a spectrometer would resolve two sites is left open. The ratios between one element's differences in density are still those between its differences in isomer shift. A measured line also moves with the atoms' vibrations (the second-order Doppler shift), which isn't included.

Nearly all of the density at a nucleus comes from the innermost shells, which bonding hardly changes, and its total depends on the functional. So a difference is only taken within one functional, from a calculated site that serves as the element's zero. The zero for Eu is Eu1 of EuCl2. There r²SCAN's total minus HSE06's is 3675767.400 − 3670873.051 = +4894.349 e/Å³.

| Phase | Site | Atoms | r²SCAN | HSE06 | Density difference Δρ (e/Å³) |
| --- | --- | --- | --- | --- | --- |
| F1-161 | Eu1 | 1 | 3675784.971 − 3675767.400 = +17.571 | 3670873.193 − 3670873.051 = +0.142 | +8.86 ± 8.71 |
| F1-161 | Eu2 | 1 | 3675782.846 − 3675767.400 = +15.446 | 3670872.340 − 3670873.051 = -0.711 | +7.37 ± 8.08 |
| F1-161 | Eu3 | 1 | 3675783.861 − 3675767.400 = +16.461 | 3670872.894 − 3670873.051 = -0.157 | +8.15 ± 8.31 |
| F1-1 | Eu1 | 1 | 3675787.842 − 3675767.400 = +20.442 | 3670875.273 − 3670873.051 = +2.222 | +11.33 ± 9.11 |
| F1-1 | Eu2 | 1 | 3675785.581 − 3675767.400 = +18.181 | 3670872.597 − 3670873.051 = -0.454 | +8.86 ± 9.32 |
| F1-1 | Eu3 | 1 | 3675786.993 − 3675767.400 = +19.593 | 3670872.599 − 3670873.051 = -0.452 | +9.57 ± 10.02 |
| EuCl2 | Eu1 | 4 | 3675767.400 − 3675767.400 = +0.000 | 3670873.051 − 3670873.051 = +0.000 | 0 (by definition) |

Among the sites of Eu in F1-161, Eu1 and Eu2 lie farthest apart in density, and so in isomer shift. Their difference is 3675784.971 − 3675782.846 = +2.125 e/Å³ in r²SCAN and 3670873.193 − 3670872.340 = +0.853 e/Å³ in HSE06, or +1.49 ± 0.64 e/Å³. Between F1-161 and a competing phase, the two sites of Eu in the table that an isomer shift would separate least are Eu2 of F1-161 and Eu1 of EuCl2. Their difference is 3675782.846 − 3675767.400 = +15.446 e/Å³ in r²SCAN and 3670872.340 − 3670873.051 = -0.711 e/Å³ in HSE06, or +7.37 ± 8.08 e/Å³, so the runs disagree about which is the higher. Among the sites of Eu in F1-1, Eu1 and Eu2 lie farthest apart in density, and so in isomer shift. Their difference is 3675787.842 − 3675785.581 = +2.261 e/Å³ in r²SCAN and 3670875.273 − 3670872.597 = +2.676 e/Å³ in HSE06, or +2.47 ± 0.21 e/Å³. Between F1-1 and a competing phase, the two sites of Eu in the table that an isomer shift would separate least are Eu2 of F1-1 and Eu1 of EuCl2. Their difference is 3675785.581 − 3675767.400 = +18.181 e/Å³ in r²SCAN and 3670872.597 − 3670873.051 = -0.454 e/Å³ in HSE06, or +8.86 ± 9.32 e/Å³, so the runs disagree about which is the higher.

The field gradient sets the quadrupole splitting, and our DFT code's is a second program's value to set beside VASP's. Each atom's tensor above is diagonalised by itself, and the site's eigenvalues are named so that |Vzz| ≥ |Vyy| ≥ |Vxx|. The asymmetry is η = (Vxx − Vyy)/Vzz. The eigenvalues are in 10²¹ V/m².

| Phase | Site | Functional | Vxx | Vyy | Vzz | η |
| --- | --- | --- | --- | --- | --- | --- |
| F1-161 | Eu1 | r²SCAN | -0.307 | -2.232 | +2.539 | (-0.307 − (-2.232))/2.539 = 0.758 |
| F1-161 | Eu1 | HSE06 | -0.123 | -1.868 | +1.991 | (-0.123 − (-1.868))/1.991 = 0.876 |
| F1-161 | Eu2 | r²SCAN | +0.204 | +1.952 | -2.156 | (0.204 − 1.952)/(-2.156) = 0.811 |
| F1-161 | Eu2 | HSE06 | +0.287 | +1.596 | -1.883 | (0.287 − 1.596)/(-1.883) = 0.695 |
| F1-161 | Eu3 | r²SCAN | +0.586 | +1.896 | -2.482 | (0.586 − 1.896)/(-2.482) = 0.528 |
| F1-161 | Eu3 | HSE06 | +0.343 | +1.852 | -2.194 | (0.343 − 1.852)/(-2.194) = 0.688 |
| F1-1 | Eu1 | r²SCAN | +0.243 | +4.074 | -4.317 | (0.243 − 4.074)/(-4.317) = 0.887 |
| F1-1 | Eu1 | HSE06 | +1.408 | +3.284 | -4.692 | (1.408 − 3.284)/(-4.692) = 0.400 |
| F1-1 | Eu2 | r²SCAN | -0.027 | -2.727 | +2.753 | (-0.027 − (-2.727))/2.753 = 0.981 |
| F1-1 | Eu2 | HSE06 | -0.166 | -2.059 | +2.224 | (-0.166 − (-2.059))/2.224 = 0.851 |
| F1-1 | Eu3 | r²SCAN | +0.767 | +2.385 | -3.152 | (0.767 − 2.385)/(-3.152) = 0.513 |
| F1-1 | Eu3 | HSE06 | +1.232 | +1.966 | -3.198 | (1.232 − 1.966)/(-3.198) = 0.230 |
| EuCl2 | Eu1 | r²SCAN | +0.950 | +6.025 | -6.975 | (0.950 − 6.025)/(-6.975) = 0.728 |
| EuCl2 | Eu1 | HSE06 | +0.903 | +5.802 | -6.705 | (0.903 − 5.802)/(-6.705) = 0.731 |

Taken together, the runs give these gradients.

| Phase | Site | Atoms | Vzz (10²¹ V/m²) | η |
| --- | --- | --- | --- | --- |
| F1-161 | Eu1 | 1 | +2.27 ± 0.27 | 0.82 ± 0.06 |
| F1-161 | Eu2 | 1 | -2.02 ± 0.14 | 0.75 ± 0.06 |
| F1-161 | Eu3 | 1 | -2.34 ± 0.14 | 0.61 ± 0.08 |
| F1-1 | Eu1 | 1 | -4.50 ± 0.19 | 0.64 ± 0.24 |
| F1-1 | Eu2 | 1 | +2.49 ± 0.26 | 0.92 ± 0.07 |
| F1-1 | Eu3 | 1 | -3.17 ± 0.02 | 0.37 ± 0.14 |
| EuCl2 | Eu1 | 4 | -6.84 ± 0.13 | 0.73 ± <0.01 |

A spin density s at the nucleus makes the Fermi contact field B = (2/3) μ₀ μB s, which splits the lines magnetically while the spins are ordered. With SciPy's physical constants, 1 e/Å³ gives (2/3) × 1.25664×10⁻⁶ T m/A × 9.27401×10⁻²⁴ A m² × 10³⁰ m⁻³ = 7.769 T. Where a site's atoms have moments of at least 0.5 μB in every run, s is multiplied by the sign of the atom's moment, so that a negative field opposes that moment.

| Phase | Site | Atoms | Cell's starting spins | r²SCAN | HSE06 | Contact field (T) |
| --- | --- | --- | --- | --- | --- | --- |
| F1-161 | Eu1 | 1 | parallel | 7.769 × 22.2669 = +172.99 | 7.769 × 3.4304 = +26.65 | +99.8 ± 73.2 |
| F1-161 | Eu2 | 1 | parallel | 7.769 × 22.2649 = +172.98 | 7.769 × 3.4089 = +26.48 | +99.7 ± 73.2 |
| F1-161 | Eu3 | 1 | parallel | 7.769 × 22.2659 = +172.98 | 7.769 × 3.3489 = +26.02 | +99.5 ± 73.5 |
| F1-1 | Eu1 | 1 | parallel | 7.769 × 22.5883 = +175.49 | 7.769 × 3.7497 = +29.13 | +102.3 ± 73.2 |
| F1-1 | Eu2 | 1 | parallel | 7.769 × 22.2577 = +172.92 | 7.769 × 3.4922 = +27.13 | +100.0 ± 72.9 |
| F1-1 | Eu3 | 1 | parallel | 7.769 × 22.3351 = +173.52 | 7.769 × 3.5662 = +27.71 | +100.6 ± 72.9 |
| EuCl2 | Eu1 | 4 | parallel | 7.769 × 22.4681 = +174.55 | 7.769 × 3.5333 = +27.45 | +101.0 ± 73.6 |

This is only the contact part of the hyperfine field. A measured splitting also holds the orbital and dipolar parts, which aren't included here. At Eu the contact field, which includes the inner shells' polarisation, hangs so strongly on the functional that neither its size nor its sign predicts a measured field.

### Pictures

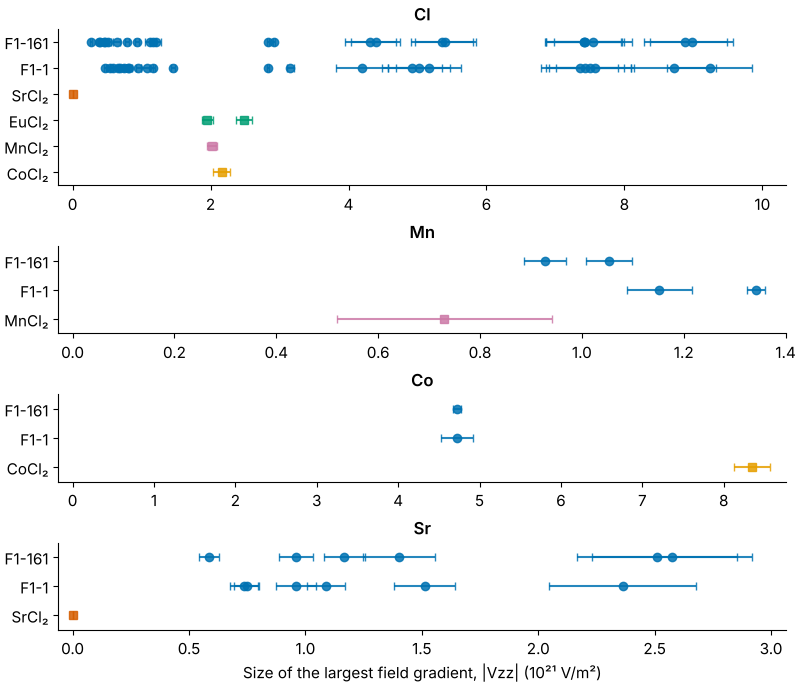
The size of the largest principal field gradient, |Vzz|, at each site of Sr6Eu3Mn2CoCl24 (F1), as circles, and of its competing phases, as squares, in VASP's r²SCAN+U. A bar is the change to LAK. Each element has its own scale.

Eu's density differences are about as large as their ±, since the two functionals disagree, so no isomer shift from EuCl2 is established.

Each is the whole time from the start to the converged result. Like runs can differ several times over from one machine to another.

```
Our DFT code, r²SCAN, densities at the nuclei, Sr6Eu3Mn2CoCl24 (F1-161), 36 atoms, 500 eV, 3×3×1 k-points: 6.4 min on 16 virtual CPU cores (Intel(R) Xeon(R) Processor @ 2.50GHz)
Our DFT code, HSE06, densities at the nuclei, Sr6Eu3Mn2CoCl24 (F1-161), 36 atoms, 500 eV, 3×3×1 k-points: 70.7 min on 16 virtual CPU cores (Intel(R) Xeon(R) Processor @ 2.60GHz)
Our DFT code, r²SCAN, densities at the nuclei, Sr6Eu3Mn2CoCl24 (F1-1), 36 atoms, 500 eV, 3×3×1 k-points: 29.3 min on 16 virtual CPU cores (Intel(R) Xeon(R) Processor @ 2.60GHz)
Our DFT code, HSE06, densities at the nuclei, Sr6Eu3Mn2CoCl24 (F1-1), 36 atoms, 500 eV, 2×2×1 k-points: 23.1 min on 16 virtual CPU cores (Intel(R) Xeon(R) Processor)
Our DFT code, r²SCAN, densities at the nuclei, EuCl2, 12 atoms, 500 eV, 4×3×2 k-points: 0.35 min on 16 virtual CPU cores (Intel(R) Xeon(R) Processor @ 2.50GHz)
Our DFT code, HSE06, densities at the nuclei, EuCl2, 12 atoms, 500 eV, 4×3×2 k-points: 3.4 min on 16 virtual CPU cores (Intel(R) Xeon(R) Processor @ 2.50GHz)
```

Further known sources of error: the PAW files or their frozen cores.

## Valence photoemission of Sr6Eu3Mn2CoCl24, polymorph F1

An X-ray ejects a valence electron from close to a nucleus, where its orbital is much as in the free atom. So the spectrum is the density of filled states, with each element's s, p, d and f parts weighted by that atomic shell's cross-section: I(E) = Σ (σ/s) × D(E), with s the share that is explained below. The weights fall at different rates as the photons harden, so two photon energies tell the orbitals apart.

The states are from r²SCAN+U, at a cutoff of 500 eV, on the structure that r²SCAN+rVV10 relaxed, and are repeated in LAK, a meta-GGA of another design, for an error bar. Their energies are Kohn–Sham levels, which put localised bands at too small a binding energy. Spin–orbit splitting, satellites, lifetimes and the angle of emission are left out. Spectra are broadened to 0.6 eV at half height.

A cross-section is for a whole electron, while D(E) counts only the part of each state that lies inside the atoms' spheres. So each cross-section is divided by the share of the free atom's orbital that lies inside the same sphere. That is rough where the share is small, as for a cation's empty outer shells.

Nothing bound by more than 34 eV is shown. That limit cuts through these bands, whose peaks may be missing or too low: Sr s in SrCl2.

Orderings of polymorph F1: F1-161, P1, 36 atoms, standing for orderings with 64% of the polymorph's weight at 300 K; F1-1, P1, 36 atoms, standing for orderings with 22% of the polymorph's weight at 300 K.

Spins in F1-161 are parallel (ferromagnetic), as relaxed, which need not be the lowest order; in F1-1 are parallel (ferromagnetic), as relaxed, which need not be the lowest order; in EuCl2 are parallel (ferromagnetic), as relaxed, which need not be the lowest order; in MnCl2 are parallel (ferromagnetic), as relaxed, which need not be the lowest order; in CoCl2 are parallel (ferromagnetic), as relaxed, which need not be the lowest order. U − J is 3 eV on Mn (set by half of HSE06's gap in polymorph F3), 3 eV on Co (set by half of HSE06's gap in polymorph F3) and 4.1 eV on Eu (set by HSE06's gap in polymorph F3), in r²SCAN and LAK alike. The orbitals' filling isn't controlled, so a shell that can be filled in several ways need not be in the lowest, or in the same one in every run.

For reference, SrCl2, EuCl2, MnCl2 and CoCl2 are relaxed in r²SCAN+rVV10 with no U and put through the same calculation. They made up the lowest mixture of competing phases at 0 K in the learned potential of the structure search. DFT may favour another mixture, so a sample that split could hold other phases, with other spectra.

The cross-sections are calculated for free atoms in their ground configurations, in the Hartree–Fock–Slater model, without relativity. For each electron of a shell l they are σ = (4π²αω/3)[l R(l − 1)² + (l + 1) R(l + 1)²]/(2l + 1), with R the radial dipole integral to the continuum. Each orbital is given the cross-section of the element's outermost shell of that kind. Where the filled s or p shell beneath is in the valence too, states within 6 eV of that deep band's peak are given the deep shell's cross-section instead. A d or f part with no such shell in the valence is mostly the neighbours' tails, and gets no weight.

| Shell | Level in the free atom (eV) | Barns per electron at 1.5 keV | Barns per electron at 6 keV | Radius set for the sphere (Å) | Share inside it |
| --- | --- | --- | --- | --- | --- |
| Cl 3s | -24.7 | 1230 | 44.4 | 1.1 | 0.851 |
| Cl 3p | -12.3 | 378 | 3.89 | 1.1 | 0.719 |
| Mn 4s | -7.2 | 308 | 14.9 | 1.39 | 0.402 |
| Mn 4p | -3.6 | 81 | 1.36 | 1.39 | 0.135 |
| Mn 3d | -12.1 | 278 | 1.03 | 1.39 | 0.973 |
| Co 4s | -7.7 | 350 | 17.8 | 1.26 | 0.376 |
| Co 3d | -14.2 | 506 | 2.09 | 1.26 | 0.975 |
| Sr 5p | -2.9 | 72.1 | 2.2 | 1.45 | 0.0359 |
| Sr 4p | -27.7 | 1700 | 52.2 | 1.45 | 0.968 |
| Sr 4d | -4.0 | 280 | 2.1 | 1.45 | 0.616 |
| Eu 6p | -2.8 | 72.8 | 4.1 | 1.45 | 0.03 |
| Eu 5p | -27.3 | 1750 | 98.2 | 1.45 | 0.957 |
| Eu 5d | -4.6 | 692 | 15.1 | 1.45 | 0.615 |
| Eu 4f | -13.7 | 2410 | 10.2 | 1.45 | 0.995 |
| Sr 5s | -5.0 | 171 | 10.7 | 1.45 | 0.14 |
| Sr 4s | -45.0 | 1970 | 124 | 1.45 | 0.99 |
| Eu 6s | -4.9 | 163 | 11.7 | 1.45 | 0.115 |
| Co 4p | -3.7 | 93.3 | 1.74 | 1.26 | 0.116 |

### Sr6Eu3Mn2CoCl24, polymorph F1, ordering F1-161

In r²SCAN+U, on a 5×4×2 mesh, the highest filled level is at 4.2482 eV. The settings and the last cycles are below, and then, as a sample of VASP's projections, those of the highest filled band of spin up at the first k-point. The atoms are 24 Cl, 2 Mn, 1 Co, 6 Sr, 3 Eu, in that order.

```
ENCUT = 500
ISMEAR = 0
SIGMA = 0.03
ISPIN = 2
LDAU = True
LDAUL = -1 2 2 -1 3
LDAUU = 0.0 3.0 3.0 0.0 4.1
METAGGA = R2SCAN
LORBIT = 1
RWIGS = 1.1 1.39 1.26 1.45 1.45

       N       E                     dE             d eps       ncg     rms          rms(c)
DAV:  43    -0.513134071063E+03   -0.38522E-04   -0.39201E-04 14280   0.558E-02    0.680E-02
DAV:  44    -0.513134104140E+03   -0.33077E-04   -0.32050E-04 14136   0.519E-02
   1 F= -.51313410E+03 E0= -.51313410E+03  d E =-.186089E-17  mag=    34.0001

band   180 # energy    4.24806553 # occ.  1.00000000
ion      s     py     pz     px    dxy    dyz    dz2    dxz  x2-y2  fy3x2   fxyz   fyz2    fz3   fxz2   fzx2    fx3    tot
    1  0.000  0.000  0.000  0.000  0.000  0.000  0.000  0.000  0.000  0.000  0.000  0.000  0.000  0.000  0.000  0.000  0.000
    2  0.000  0.000  0.000  0.000  0.000  0.000  0.000  0.000  0.000  0.000  0.000  0.000  0.000  0.000  0.000  0.000  0.000
    3  0.000  0.003  0.000  0.000  0.000  0.000  0.000  0.000  0.000  0.000  0.000  0.000  0.000  0.000  0.000  0.000  0.004
    4  0.000  0.000  0.001  0.000  0.000  0.000  0.000  0.000  0.000  0.000  0.000  0.000  0.000  0.000  0.000  0.000  0.001
    5  0.000  0.000  0.000  0.000  0.000  0.000  0.000  0.000  0.000  0.000  0.000  0.000  0.000  0.000  0.000  0.000  0.000
    6  0.000  0.000  0.000  0.000  0.000  0.000  0.000  0.000  0.000  0.000  0.000  0.000  0.000  0.000  0.000  0.000  0.000
    7  0.000  0.000  0.000  0.000  0.000  0.000  0.000  0.000  0.000  0.000  0.000  0.000  0.000  0.000  0.000  0.000  0.000
    8  0.000  0.000  0.000  0.000  0.000  0.000  0.000  0.000  0.000  0.000  0.000  0.000  0.000  0.000  0.000  0.000  0.000
    9  0.000  0.002  0.000  0.002  0.000  0.000  0.000  0.000  0.000  0.000  0.000  0.000  0.000  0.000  0.000  0.000  0.004
   10  0.000  0.001  0.001  0.002  0.000  0.000  0.000  0.000  0.000  0.000  0.000  0.000  0.000  0.000  0.000  0.000  0.004
   11  0.000  0.000  0.000  0.000  0.000  0.000  0.000  0.000  0.000  0.000  0.000  0.000  0.000  0.000  0.000  0.000  0.000
   12  0.000  0.000  0.001  0.001  0.000  0.000  0.000  0.000  0.000  0.000  0.000  0.000  0.000  0.000  0.000  0.000  0.002
   13  0.000  0.000  0.000  0.000  0.000  0.000  0.000  0.000  0.000  0.000  0.000  0.000  0.000  0.000  0.000  0.000  0.000
   14  0.000  0.002  0.000  0.002  0.000  0.000  0.000  0.000  0.000  0.000  0.000  0.000  0.000  0.000  0.000  0.000  0.004
   15  0.000  0.000  0.000  0.000  0.000  0.000  0.000  0.000  0.000  0.000  0.000  0.000  0.000  0.000  0.000  0.000  0.000
   16  0.000  0.000  0.000  0.000  0.000  0.000  0.000  0.000  0.000  0.000  0.000  0.000  0.000  0.000  0.000  0.000  0.000
   17  0.000  0.001  0.001  0.002  0.000  0.000  0.000  0.000  0.000  0.000  0.000  0.000  0.000  0.000  0.000  0.000  0.003
   18  0.000  0.000  0.000  0.000  0.000  0.000  0.000  0.000  0.000  0.000  0.000  0.000  0.000  0.000  0.000  0.000  0.000
   19  0.000  0.000  0.001  0.001  0.000  0.000  0.000  0.000  0.000  0.000  0.000  0.000  0.000  0.000  0.000  0.000  0.003
   20  0.000  0.003  0.000  0.000  0.000  0.000  0.000  0.000  0.000  0.000  0.000  0.000  0.000  0.000  0.000  0.000  0.004
   21  0.000  0.000  0.000  0.000  0.000  0.000  0.000  0.000  0.000  0.000  0.000  0.000  0.000  0.000  0.000  0.000  0.000
   22  0.000  0.000  0.000  0.000  0.000  0.000  0.000  0.000  0.000  0.000  0.000  0.000  0.000  0.000  0.000  0.000  0.000
   23  0.000  0.000  0.001  0.000  0.000  0.000  0.000  0.000  0.000  0.000  0.000  0.000  0.000  0.000  0.000  0.000  0.001
   24  0.000  0.000  0.000  0.000  0.000  0.000  0.000  0.000  0.000  0.000  0.000  0.000  0.000  0.000  0.000  0.000  0.000
   25  0.000  0.000  0.000  0.000  0.000  0.000  0.000  0.000  0.000  0.000  0.000  0.000  0.000  0.000  0.000  0.000  0.000
   26  0.000  0.000  0.000  0.000  0.000  0.000  0.000  0.000  0.000  0.000  0.000  0.000  0.000  0.000  0.000  0.000  0.000
   27  0.000  0.000  0.000  0.000  0.000  0.000  0.000  0.000  0.000  0.000  0.000  0.000  0.000  0.000  0.000  0.000  0.000
   28  0.000  0.000  0.000  0.000  0.000  0.000  0.000  0.000  0.000  0.000  0.000  0.000  0.000  0.000  0.000  0.000  0.000
   29  0.000  0.000  0.000  0.000  0.000  0.000  0.000  0.000  0.000  0.000  0.000  0.000  0.000  0.000  0.000  0.000  0.000
   30  0.000  0.000  0.000  0.000  0.000  0.000  0.000  0.000  0.000  0.000  0.000  0.000  0.000  0.000  0.000  0.000  0.000
   31  0.000  0.000  0.000  0.000  0.000  0.000  0.000  0.000  0.000  0.000  0.000  0.000  0.000  0.000  0.000  0.000  0.000
   32  0.000  0.000  0.000  0.000  0.000  0.000  0.000  0.000  0.000  0.000  0.000  0.000  0.000  0.000  0.000  0.000  0.000
   33  0.000  0.000  0.000  0.000  0.000  0.000  0.000  0.000  0.000  0.000  0.000  0.000  0.000  0.000  0.000  0.000  0.000
   34  0.000  0.000  0.000  0.000  0.000  0.000  0.000  0.000  0.000  0.000  0.008  0.000  0.000  0.013  0.000  0.001  0.023
   35  0.000  0.000  0.000  0.000  0.000  0.000  0.000  0.000  0.000  0.000  0.084  0.000  0.000  0.122  0.001  0.032  0.238
   36  0.000  0.000  0.000  0.000  0.000  0.000  0.000  0.000  0.000  0.000  0.249  0.001  0.000  0.288  0.002  0.144  0.684
tot    0.001  0.014  0.005  0.011  0.000  0.000  0.000  0.001  0.000  0.001  0.340  0.001  0.001  0.423  0.002  0.177  0.977
```

In LAK+U, on a 5×4×2 mesh, the highest filled level is at 4.2027 eV. The settings and the last cycles are below, and then, as a sample of VASP's projections, those of the highest filled band of spin up at the first k-point. The atoms are 24 Cl, 2 Mn, 1 Co, 6 Sr, 3 Eu, in that order.

```
ENCUT = 500
ISMEAR = 0
SIGMA = 0.03
ISPIN = 2
LDAU = True
LDAUL = -1 2 2 -1 3
LDAUU = 0.0 3.0 3.0 0.0 4.1
METAGGA = LAK
LORBIT = 1
RWIGS = 1.1 1.39 1.26 1.45 1.45

       N       E                     dE             d eps       ncg     rms          rms(c)
DAV:  46     0.133066945469E+03   -0.37396E-04   -0.37610E-04 19576   0.910E-02    0.111E+00
DAV:  47     0.133066914962E+03   -0.30508E-04   -0.29893E-04 16280   0.796E-02
   1 F= 0.13306691E+03 E0= 0.13306691E+03  d E =-.769207E-43  mag=    33.9972

band   180 # energy    4.20265674 # occ.  1.00000000
ion      s     py     pz     px    dxy    dyz    dz2    dxz  x2-y2  fy3x2   fxyz   fyz2    fz3   fxz2   fzx2    fx3    tot
    1  0.000  0.000  0.000  0.000  0.000  0.000  0.000  0.000  0.000  0.000  0.000  0.000  0.000  0.000  0.000  0.000  0.000
    2  0.000  0.000  0.000  0.000  0.000  0.000  0.000  0.000  0.000  0.000  0.000  0.000  0.000  0.000  0.000  0.000  0.000
    3  0.000  0.003  0.000  0.000  0.000  0.000  0.000  0.000  0.000  0.000  0.000  0.000  0.000  0.000  0.000  0.000  0.004
    4  0.000  0.000  0.001  0.000  0.000  0.000  0.000  0.000  0.000  0.000  0.000  0.000  0.000  0.000  0.000  0.000  0.001
    5  0.000  0.000  0.000  0.000  0.000  0.000  0.000  0.000  0.000  0.000  0.000  0.000  0.000  0.000  0.000  0.000  0.000
    6  0.000  0.000  0.000  0.000  0.000  0.000  0.000  0.000  0.000  0.000  0.000  0.000  0.000  0.000  0.000  0.000  0.000
    7  0.000  0.000  0.000  0.000  0.000  0.000  0.000  0.000  0.000  0.000  0.000  0.000  0.000  0.000  0.000  0.000  0.000
    8  0.000  0.000  0.000  0.000  0.000  0.000  0.000  0.000  0.000  0.000  0.000  0.000  0.000  0.000  0.000  0.000  0.000
    9  0.000  0.002  0.000  0.002  0.000  0.000  0.000  0.000  0.000  0.000  0.000  0.000  0.000  0.000  0.000  0.000  0.004
   10  0.000  0.001  0.001  0.002  0.000  0.000  0.000  0.000  0.000  0.000  0.000  0.000  0.000  0.000  0.000  0.000  0.004
   11  0.000  0.000  0.000  0.000  0.000  0.000  0.000  0.000  0.000  0.000  0.000  0.000  0.000  0.000  0.000  0.000  0.000
   12  0.000  0.000  0.001  0.001  0.000  0.000  0.000  0.000  0.000  0.000  0.000  0.000  0.000  0.000  0.000  0.000  0.002
   13  0.000  0.000  0.000  0.000  0.000  0.000  0.000  0.000  0.000  0.000  0.000  0.000  0.000  0.000  0.000  0.000  0.000
   14  0.000  0.002  0.000  0.002  0.000  0.000  0.000  0.000  0.000  0.000  0.000  0.000  0.000  0.000  0.000  0.000  0.004
   15  0.000  0.000  0.000  0.000  0.000  0.000  0.000  0.000  0.000  0.000  0.000  0.000  0.000  0.000  0.000  0.000  0.000
   16  0.000  0.000  0.000  0.000  0.000  0.000  0.000  0.000  0.000  0.000  0.000  0.000  0.000  0.000  0.000  0.000  0.000
   17  0.000  0.001  0.001  0.002  0.000  0.000  0.000  0.000  0.000  0.000  0.000  0.000  0.000  0.000  0.000  0.000  0.003
   18  0.000  0.000  0.000  0.000  0.000  0.000  0.000  0.000  0.000  0.000  0.000  0.000  0.000  0.000  0.000  0.000  0.000
   19  0.000  0.000  0.001  0.001  0.000  0.000  0.000  0.000  0.000  0.000  0.000  0.000  0.000  0.000  0.000  0.000  0.003
   20  0.000  0.003  0.000  0.000  0.000  0.000  0.000  0.000  0.000  0.000  0.000  0.000  0.000  0.000  0.000  0.000  0.004
   21  0.000  0.000  0.000  0.000  0.000  0.000  0.000  0.000  0.000  0.000  0.000  0.000  0.000  0.000  0.000  0.000  0.000
   22  0.000  0.000  0.000  0.000  0.000  0.000  0.000  0.000  0.000  0.000  0.000  0.000  0.000  0.000  0.000  0.000  0.000
   23  0.000  0.000  0.001  0.000  0.000  0.000  0.000  0.000  0.000  0.000  0.000  0.000  0.000  0.000  0.000  0.000  0.001
   24  0.000  0.000  0.000  0.000  0.000  0.000  0.000  0.000  0.000  0.000  0.000  0.000  0.000  0.000  0.000  0.000  0.000
   25  0.000  0.000  0.000  0.000  0.000  0.000  0.000  0.000  0.000  0.000  0.000  0.000  0.000  0.000  0.000  0.000  0.000
   26  0.000  0.000  0.000  0.000  0.000  0.000  0.000  0.000  0.000  0.000  0.000  0.000  0.000  0.000  0.000  0.000  0.000
   27  0.000  0.000  0.000  0.000  0.000  0.000  0.000  0.000  0.000  0.000  0.000  0.000  0.000  0.000  0.000  0.000  0.000
   28  0.000  0.000  0.000  0.000  0.000  0.000  0.000  0.000  0.000  0.000  0.000  0.000  0.000  0.000  0.000  0.000  0.000
   29  0.000  0.000  0.000  0.000  0.000  0.000  0.000  0.000  0.000  0.000  0.000  0.000  0.000  0.000  0.000  0.000  0.000
   30  0.000  0.000  0.000  0.000  0.000  0.000  0.000  0.000  0.000  0.000  0.000  0.000  0.000  0.000  0.000  0.000  0.000
   31  0.000  0.000  0.000  0.000  0.000  0.000  0.000  0.000  0.000  0.000  0.000  0.000  0.000  0.000  0.000  0.000  0.000
   32  0.000  0.000  0.000  0.000  0.000  0.000  0.000  0.000  0.000  0.000  0.000  0.000  0.000  0.000  0.000  0.000  0.000
   33  0.000  0.000  0.000  0.000  0.000  0.000  0.000  0.000  0.000  0.000  0.000  0.000  0.000  0.000  0.000  0.000  0.000
   34  0.000  0.000  0.000  0.000  0.000  0.000  0.000  0.000  0.000  0.000  0.006  0.000  0.000  0.012  0.000  0.001  0.020
   35  0.000  0.000  0.000  0.000  0.000  0.000  0.000  0.000  0.000  0.000  0.095  0.000  0.000  0.136  0.001  0.036  0.269
   36  0.000  0.000  0.000  0.000  0.000  0.000  0.000  0.000  0.000  0.000  0.239  0.001  0.000  0.278  0.001  0.138  0.657
tot    0.001  0.014  0.005  0.011  0.000  0.000  0.000  0.000  0.000  0.001  0.339  0.001  0.001  0.426  0.002  0.175  0.977
```

The filled states of r²SCAN+U, per eV and atom, summed from VASP's projections with a Gaussian of standard deviation 0.15 eV, and the two spectra in barns per eV and atom, are below. Rows with next to no filled states are left out.

| Binding energy (eV) | Cl s | Cl p | Mn s | Mn p | Mn d | Co s | Co d | Sr p | Sr d | Eu p | Eu d | Eu f | At 1.5 keV | At 6 keV |
| --- | --- | --- | --- | --- | --- | --- | --- | --- | --- | --- | --- | --- | --- | --- |
| -0.4 | 0.000 | 0.000 | 0.000 | 0.000 | 0.000 | 0.000 | 0.000 | 0.000 | 0.000 | 0.000 | 0.000 | 0.005 | 269 | 1.14 |
| -0.2 | 0.000 | 0.001 | 0.000 | 0.000 | 0.000 | 0.000 | 0.000 | 0.000 | 0.000 | 0.000 | 0.000 | 0.166 | 958 | 4.08 |
| 0.0 | 0.000 | 0.007 | 0.000 | 0.000 | 0.000 | 0.000 | 0.000 | 0.000 | 0.000 | 0.000 | 0.000 | 1.043 | 1880 | 8 |
| 0.2 | 0.000 | 0.006 | 0.000 | 0.000 | 0.000 | 0.000 | 0.000 | 0.000 | 0.000 | 0.000 | 0.000 | 1.291 | 2030 | 8.65 |
| 0.4 | 0.000 | 0.001 | 0.000 | 0.000 | 0.000 | 0.000 | 0.000 | 0.000 | 0.000 | 0.000 | 0.000 | 0.312 | 1210 | 5.14 |
| 0.6 | 0.000 | 0.000 | 0.000 | 0.000 | 0.000 | 0.000 | 0.000 | 0.000 | 0.000 | 0.000 | 0.000 | 0.014 | 395 | 1.68 |
| 2.6 | 0.000 | 0.006 | 0.000 | 0.000 | 0.003 | 0.000 | 0.000 | 0.000 | 0.000 | 0.000 | 0.000 | 0.000 | 22.6 | 0.226 |
| 2.8 | 0.000 | 0.061 | 0.000 | 0.000 | 0.021 | 0.000 | 0.001 | 0.000 | 0.000 | 0.000 | 0.000 | 0.000 | 78 | 0.804 |
| 3.0 | 0.001 | 0.244 | 0.000 | 0.000 | 0.045 | 0.000 | 0.004 | 0.000 | 0.001 | 0.000 | 0.001 | 0.002 | 190 | 2.02 |
| 3.2 | 0.001 | 0.581 | 0.000 | 0.001 | 0.043 | 0.000 | 0.023 | 0.001 | 0.004 | 0.002 | 0.004 | 0.004 | 341 | 3.69 |
| 3.4 | 0.002 | 0.873 | 0.000 | 0.001 | 0.033 | 0.000 | 0.044 | 0.003 | 0.007 | 0.003 | 0.007 | 0.005 | 465 | 5.12 |
| 3.6 | 0.002 | 0.885 | 0.000 | 0.001 | 0.028 | 0.000 | 0.054 | 0.004 | 0.007 | 0.003 | 0.006 | 0.003 | 516 | 5.76 |
| 3.8 | 0.002 | 0.842 | 0.000 | 0.001 | 0.026 | 0.000 | 0.049 | 0.004 | 0.007 | 0.003 | 0.005 | 0.003 | 515 | 5.86 |
| 4.0 | 0.003 | 0.843 | 0.000 | 0.002 | 0.027 | 0.000 | 0.030 | 0.005 | 0.008 | 0.004 | 0.004 | 0.002 | 496 | 5.78 |
| 4.2 | 0.003 | 0.760 | 0.000 | 0.002 | 0.030 | 0.000 | 0.025 | 0.006 | 0.008 | 0.003 | 0.004 | 0.001 | 474 | 5.66 |
| 4.4 | 0.004 | 0.725 | 0.001 | 0.002 | 0.035 | 0.000 | 0.026 | 0.006 | 0.009 | 0.004 | 0.005 | 0.001 | 468 | 5.72 |
| 4.6 | 0.004 | 0.756 | 0.001 | 0.003 | 0.042 | 0.000 | 0.026 | 0.007 | 0.010 | 0.004 | 0.007 | 0.001 | 489 | 6.15 |
| 4.8 | 0.003 | 0.848 | 0.001 | 0.004 | 0.052 | 0.000 | 0.028 | 0.008 | 0.012 | 0.006 | 0.009 | 0.001 | 522 | 6.7 |
| 5.0 | 0.003 | 0.903 | 0.001 | 0.004 | 0.068 | 0.000 | 0.028 | 0.010 | 0.013 | 0.006 | 0.010 | 0.001 | 519 | 6.73 |
| 5.2 | 0.003 | 0.717 | 0.001 | 0.005 | 0.077 | 0.000 | 0.023 | 0.008 | 0.011 | 0.004 | 0.006 | 0.000 | 454 | 5.86 |
| 5.4 | 0.002 | 0.507 | 0.001 | 0.005 | 0.075 | 0.000 | 0.022 | 0.006 | 0.007 | 0.001 | 0.002 | 0.000 | 360 | 4.56 |
| 5.6 | 0.002 | 0.385 | 0.002 | 0.006 | 0.075 | 0.000 | 0.025 | 0.004 | 0.005 | 0.001 | 0.001 | 0.000 | 284 | 3.48 |
| 5.8 | 0.002 | 0.309 | 0.002 | 0.006 | 0.094 | 0.001 | 0.031 | 0.003 | 0.003 | 0.000 | 0.000 | 0.000 | 239 | 2.78 |
| 6.0 | 0.002 | 0.268 | 0.002 | 0.006 | 0.119 | 0.001 | 0.035 | 0.002 | 0.002 | 0.000 | 0.000 | 0.000 | 210 | 2.33 |
| 6.2 | 0.002 | 0.208 | 0.004 | 0.004 | 0.118 | 0.001 | 0.046 | 0.002 | 0.002 | 0.000 | 0.000 | 0.000 | 184 | 1.99 |
| 6.4 | 0.002 | 0.155 | 0.006 | 0.002 | 0.104 | 0.002 | 0.059 | 0.001 | 0.001 | 0.000 | 0.000 | 0.000 | 158 | 1.69 |
| 6.6 | 0.002 | 0.130 | 0.007 | 0.001 | 0.101 | 0.002 | 0.044 | 0.001 | 0.001 | 0.000 | 0.000 | 0.000 | 130 | 1.45 |
| 6.8 | 0.001 | 0.096 | 0.007 | 0.001 | 0.072 | 0.002 | 0.019 | 0.001 | 0.001 | 0.000 | 0.000 | 0.000 | 102 | 1.27 |
| 7.0 | 0.001 | 0.089 | 0.008 | 0.002 | 0.050 | 0.006 | 0.008 | 0.000 | 0.000 | 0.000 | 0.000 | 0.000 | 79.7 | 1.14 |
| 7.2 | 0.001 | 0.068 | 0.005 | 0.001 | 0.020 | 0.008 | 0.014 | 0.000 | 0.000 | 0.000 | 0.000 | 0.000 | 60.3 | 0.925 |
| 7.4 | 0.001 | 0.026 | 0.001 | 0.000 | 0.005 | 0.004 | 0.019 | 0.000 | 0.000 | 0.000 | 0.000 | 0.000 | 46.2 | 0.613 |
| 7.6 | 0.000 | 0.013 | 0.000 | 0.000 | 0.001 | 0.001 | 0.057 | 0.000 | 0.000 | 0.000 | 0.000 | 0.000 | 46.7 | 0.417 |
| 7.8 | 0.001 | 0.023 | 0.001 | 0.000 | 0.002 | 0.000 | 0.101 | 0.000 | 0.000 | 0.000 | 0.000 | 0.000 | 53.5 | 0.378 |
| 8.0 | 0.001 | 0.024 | 0.001 | 0.000 | 0.003 | 0.001 | 0.086 | 0.000 | 0.000 | 0.000 | 0.000 | 0.000 | 46.5 | 0.321 |
| 8.2 | 0.000 | 0.007 | 0.000 | 0.000 | 0.001 | 0.000 | 0.022 | 0.000 | 0.000 | 0.000 | 0.000 | 0.000 | 25.5 | 0.18 |
| 8.4 | 0.000 | 0.000 | 0.000 | 0.000 | 0.000 | 0.000 | 0.001 | 0.000 | 0.000 | 0.000 | 0.000 | 0.000 | 8.29 | 0.0599 |
| 15.4 | 0.007 | 0.000 | 0.000 | 0.000 | 0.000 | 0.000 | 0.000 | 0.000 | 0.000 | 0.004 | 0.000 | 0.000 | 79.5 | 3.38 |
| 15.6 | 0.069 | 0.000 | 0.000 | 0.000 | 0.000 | 0.000 | 0.000 | 0.002 | 0.000 | 0.033 | 0.000 | 0.000 | 240 | 9.95 |
| 15.8 | 0.223 | 0.000 | 0.000 | 0.000 | 0.000 | 0.000 | 0.000 | 0.009 | 0.000 | 0.074 | 0.000 | 0.000 | 509 | 20.3 |
| 16.0 | 0.486 | 0.000 | 0.000 | 0.000 | 0.000 | 0.000 | 0.000 | 0.024 | 0.000 | 0.069 | 0.001 | 0.000 | 809 | 31.1 |
| 16.2 | 0.678 | 0.000 | 0.000 | 0.000 | 0.000 | 0.000 | 0.000 | 0.046 | 0.000 | 0.050 | 0.001 | 0.000 | 1000 | 37.6 |
| 16.4 | 0.615 | 0.000 | 0.000 | 0.000 | 0.000 | 0.000 | 0.000 | 0.055 | 0.001 | 0.035 | 0.001 | 0.000 | 1040 | 38.3 |
| 16.6 | 0.578 | 0.000 | 0.000 | 0.001 | 0.001 | 0.000 | 0.000 | 0.056 | 0.001 | 0.021 | 0.000 | 0.000 | 1000 | 36.7 |
| 16.8 | 0.594 | 0.000 | 0.001 | 0.002 | 0.002 | 0.000 | 0.001 | 0.058 | 0.001 | 0.013 | 0.000 | 0.000 | 973 | 35.9 |
| 17.0 | 0.518 | 0.000 | 0.001 | 0.002 | 0.002 | 0.000 | 0.001 | 0.053 | 0.000 | 0.052 | 0.000 | 0.000 | 942 | 36.7 |
| 17.2 | 0.337 | 0.001 | 0.001 | 0.001 | 0.001 | 0.000 | 0.001 | 0.036 | 0.000 | 0.192 | 0.000 | 0.000 | 898 | 38 |
| 17.4 | 0.237 | 0.001 | 0.001 | 0.001 | 0.000 | 0.001 | 0.001 | 0.031 | 0.000 | 0.255 | 0.000 | 0.000 | 821 | 36.8 |
| 17.6 | 0.211 | 0.001 | 0.001 | 0.000 | 0.000 | 0.001 | 0.001 | 0.033 | 0.000 | 0.213 | 0.000 | 0.000 | 667 | 30.4 |
| 17.8 | 0.086 | 0.000 | 0.000 | 0.000 | 0.000 | 0.001 | 0.000 | 0.019 | 0.000 | 0.109 | 0.000 | 0.000 | 505 | 21.6 |
| 18.0 | 0.015 | 0.000 | 0.000 | 0.000 | 0.000 | 0.000 | 0.000 | 0.098 | 0.000 | 0.017 | 0.000 | 0.000 | 605 | 21.2 |
| 18.2 | 0.027 | 0.001 | 0.000 | 0.000 | 0.000 | 0.000 | 0.000 | 0.570 | 0.000 | 0.004 | 0.000 | 0.000 | 1090 | 34.4 |
| 18.4 | 0.059 | 0.002 | 0.000 | 0.000 | 0.000 | 0.000 | 0.000 | 1.079 | 0.000 | 0.006 | 0.000 | 0.000 | 1600 | 49.8 |
| 18.6 | 0.068 | 0.002 | 0.000 | 0.000 | 0.000 | 0.000 | 0.000 | 1.018 | 0.000 | 0.004 | 0.000 | 0.000 | 1720 | 53.5 |
| 18.8 | 0.071 | 0.001 | 0.000 | 0.000 | 0.000 | 0.000 | 0.000 | 0.862 | 0.000 | 0.002 | 0.000 | 0.000 | 1420 | 44.1 |
| 19.0 | 0.040 | 0.001 | 0.000 | 0.000 | 0.000 | 0.000 | 0.000 | 0.439 | 0.000 | 0.000 | 0.000 | 0.000 | 873 | 27.1 |
| 19.2 | 0.007 | 0.000 | 0.000 | 0.000 | 0.000 | 0.000 | 0.000 | 0.071 | 0.000 | 0.000 | 0.000 | 0.000 | 380 | 12.3 |
| 19.4 | 0.000 | 0.000 | 0.000 | 0.000 | 0.000 | 0.000 | 0.000 | 0.002 | 0.000 | 0.005 | 0.000 | 0.000 | 201 | 8.97 |
| 19.6 | 0.001 | 0.000 | 0.000 | 0.000 | 0.000 | 0.000 | 0.000 | 0.000 | 0.000 | 0.111 | 0.000 | 0.000 | 352 | 19.3 |
| 19.8 | 0.008 | 0.001 | 0.000 | 0.000 | 0.000 | 0.000 | 0.000 | 0.000 | 0.000 | 0.466 | 0.000 | 0.000 | 587 | 32.8 |
| 20.0 | 0.010 | 0.001 | 0.000 | 0.000 | 0.000 | 0.000 | 0.000 | 0.001 | 0.000 | 0.426 | 0.000 | 0.000 | 567 | 31.7 |
| 20.2 | 0.002 | 0.000 | 0.000 | 0.000 | 0.000 | 0.000 | 0.000 | 0.000 | 0.000 | 0.086 | 0.000 | 0.000 | 307 | 17.2 |
| 20.4 | 0.000 | 0.000 | 0.000 | 0.000 | 0.000 | 0.000 | 0.000 | 0.000 | 0.000 | 0.004 | 0.000 | 0.000 | 93.1 | 5.2 |

The peaks at 1.5 keV are below. A peak's place in LAK is the energy that has the same share of the electrons above it.

| Phase | Binding energy (eV) | In LAK (eV) | Height (b/eV per atom) | Made of |
| --- | --- | --- | --- | --- |
| F1-161 | 0.1 ± <0.1 | 0.1 | 2110 | Eu f 100% |
| F1-161 | 3.7 ± <0.1 | 3.7 | 519 | Cl p 86% |
| F1-161 | 4.9 ± <0.1 | 4.9 | 528 | Cl p 82% |
| F1-161 | 16.4 ± 0.1 | 16.5 | 1040 | Cl s 85% |
| F1-161 | 18.6 ± <0.1 | 18.6 | 1720 | Sr p 94% |
| F1-161 | 19.9 ± 0.1 | 19.8 | 620 | Eu p 98% |

### Sr6Eu3Mn2CoCl24, polymorph F1, ordering F1-1

In r²SCAN+U, on a 5×4×2 mesh, the highest filled level is at 4.1680 eV. The settings and the last cycles are below, and then, as a sample of VASP's projections, those of the highest filled band of spin up at the first k-point. The atoms are 24 Cl, 2 Mn, 1 Co, 6 Sr, 3 Eu, in that order.

```
ENCUT = 500
ISMEAR = 0
SIGMA = 0.03
ISPIN = 2
LDAU = True
LDAUL = -1 2 2 -1 3
LDAUU = 0.0 3.0 3.0 0.0 4.1
METAGGA = R2SCAN
LORBIT = 1
RWIGS = 1.1 1.39 1.26 1.45 1.45

       N       E                     dE             d eps       ncg     rms          rms(c)
DAV:  53    -0.513158660850E+03   -0.10786E-03   -0.36936E-04 24528   0.848E-02    0.261E-01
DAV:  54    -0.513158692042E+03   -0.31192E-04   -0.20632E-04 21240   0.103E-01
   1 F= -.51315869E+03 E0= -.51315869E+03  d E =-.603439E-38  mag=    34.0001

band   180 # energy    4.16796945 # occ.  1.00000000
ion      s     py     pz     px    dxy    dyz    dz2    dxz  x2-y2  fy3x2   fxyz   fyz2    fz3   fxz2   fzx2    fx3    tot
    1  0.000  0.000  0.000  0.000  0.000  0.000  0.000  0.000  0.000  0.000  0.000  0.000  0.000  0.000  0.000  0.000  0.000
    2  0.000  0.000  0.000  0.000  0.000  0.000  0.000  0.000  0.000  0.000  0.000  0.000  0.000  0.000  0.000  0.000  0.000
    3  0.000  0.000  0.000  0.000  0.000  0.000  0.000  0.000  0.000  0.000  0.000  0.000  0.000  0.000  0.000  0.000  0.000
    4  0.000  0.000  0.000  0.000  0.000  0.000  0.000  0.000  0.000  0.000  0.000  0.000  0.000  0.000  0.000  0.000  0.000
    5  0.000  0.002  0.000  0.002  0.000  0.000  0.000  0.000  0.000  0.000  0.000  0.000  0.000  0.000  0.000  0.000  0.003
    6  0.000  0.001  0.001  0.001  0.000  0.000  0.000  0.000  0.000  0.000  0.000  0.000  0.000  0.000  0.000  0.000  0.003
    7  0.000  0.000  0.000  0.000  0.000  0.000  0.000  0.000  0.000  0.000  0.000  0.000  0.000  0.000  0.000  0.000  0.000
    8  0.000  0.000  0.001  0.001  0.000  0.000  0.000  0.000  0.000  0.000  0.000  0.000  0.000  0.000  0.000  0.000  0.003
    9  0.000  0.000  0.000  0.000  0.000  0.000  0.000  0.000  0.000  0.000  0.000  0.000  0.000  0.000  0.000  0.000  0.000
   10  0.000  0.000  0.000  0.000  0.000  0.000  0.000  0.000  0.000  0.000  0.000  0.000  0.000  0.000  0.000  0.000  0.000
   11  0.000  0.002  0.000  0.001  0.000  0.000  0.000  0.000  0.000  0.000  0.000  0.000  0.000  0.000  0.000  0.000  0.003
   12  0.000  0.000  0.000  0.000  0.000  0.000  0.000  0.000  0.000  0.000  0.000  0.000  0.000  0.000  0.000  0.000  0.000
   13  0.000  0.000  0.001  0.002  0.000  0.000  0.000  0.000  0.000  0.000  0.000  0.000  0.000  0.000  0.000  0.000  0.003
   14  0.000  0.000  0.000  0.000  0.000  0.000  0.000  0.000  0.000  0.000  0.000  0.000  0.000  0.000  0.000  0.000  0.000
   15  0.000  0.000  0.001  0.001  0.000  0.000  0.000  0.000  0.000  0.000  0.000  0.000  0.000  0.000  0.000  0.000  0.003
   16  0.000  0.002  0.000  0.000  0.000  0.000  0.000  0.000  0.000  0.000  0.000  0.000  0.000  0.000  0.000  0.000  0.003
   17  0.000  0.000  0.000  0.000  0.000  0.000  0.000  0.000  0.000  0.000  0.000  0.000  0.000  0.000  0.000  0.000  0.000
   18  0.000  0.000  0.000  0.000  0.000  0.000  0.000  0.000  0.000  0.000  0.000  0.000  0.000  0.000  0.000  0.000  0.000
   19  0.000  0.000  0.000  0.000  0.000  0.000  0.000  0.000  0.000  0.000  0.000  0.000  0.000  0.000  0.000  0.000  0.000
   20  0.000  0.000  0.000  0.000  0.000  0.000  0.000  0.000  0.000  0.000  0.000  0.000  0.000  0.000  0.000  0.000  0.000
   21  0.000  0.000  0.000  0.000  0.000  0.000  0.000  0.000  0.000  0.000  0.000  0.000  0.000  0.000  0.000  0.000  0.000
   22  0.000  0.002  0.000  0.001  0.000  0.000  0.000  0.000  0.000  0.000  0.000  0.000  0.000  0.000  0.000  0.000  0.003
   23  0.000  0.000  0.000  0.000  0.000  0.000  0.000  0.000  0.000  0.000  0.000  0.000  0.000  0.000  0.000  0.000  0.000
   24  0.000  0.000  0.000  0.000  0.000  0.000  0.000  0.000  0.000  0.000  0.000  0.000  0.000  0.000  0.000  0.000  0.000
   25  0.000  0.000  0.000  0.000  0.000  0.000  0.000  0.000  0.000  0.000  0.000  0.000  0.000  0.000  0.000  0.000  0.000
   26  0.000  0.000  0.000  0.000  0.000  0.000  0.000  0.000  0.000  0.000  0.000  0.000  0.000  0.000  0.000  0.000  0.000
   27  0.000  0.000  0.000  0.000  0.000  0.000  0.000  0.000  0.000  0.000  0.000  0.000  0.000  0.000  0.000  0.000  0.000
   28  0.000  0.000  0.000  0.000  0.000  0.000  0.000  0.000  0.000  0.000  0.000  0.000  0.000  0.000  0.000  0.000  0.000
   29  0.000  0.000  0.000  0.000  0.000  0.000  0.000  0.000  0.000  0.000  0.000  0.000  0.000  0.000  0.000  0.000  0.000
   30  0.000  0.000  0.000  0.000  0.000  0.000  0.000  0.000  0.000  0.000  0.000  0.000  0.000  0.000  0.000  0.000  0.000
   31  0.000  0.000  0.000  0.000  0.000  0.000  0.000  0.000  0.000  0.000  0.000  0.000  0.000  0.000  0.000  0.000  0.000
   32  0.000  0.000  0.000  0.000  0.000  0.000  0.000  0.000  0.000  0.000  0.000  0.000  0.000  0.000  0.000  0.000  0.000
   33  0.000  0.000  0.000  0.000  0.000  0.000  0.000  0.000  0.000  0.000  0.000  0.000  0.000  0.000  0.000  0.000  0.000
   34  0.000  0.000  0.000  0.000  0.000  0.000  0.000  0.000  0.000  0.001  0.001  0.001  0.000  0.000  0.000  0.000  0.003
   35  0.000  0.000  0.000  0.000  0.000  0.000  0.000  0.000  0.000  0.000  0.357  0.004  0.006  0.332  0.008  0.172  0.879
   36  0.000  0.000  0.000  0.000  0.000  0.000  0.000  0.000  0.000  0.001  0.026  0.001  0.000  0.035  0.001  0.005  0.069
tot    0.001  0.010  0.005  0.009  0.000  0.000  0.000  0.000  0.001  0.002  0.384  0.005  0.006  0.368  0.009  0.177  0.977
```

In LAK+U, on a 5×4×2 mesh, the highest filled level is at 4.1286 eV. The settings and the last cycles are below, and then, as a sample of VASP's projections, those of the highest filled band of spin up at the first k-point. The atoms are 24 Cl, 2 Mn, 1 Co, 6 Sr, 3 Eu, in that order.

```
ENCUT = 500
ISMEAR = 0
SIGMA = 0.03
ISPIN = 2
LDAU = True
LDAUL = -1 2 2 -1 3
LDAUU = 0.0 3.0 3.0 0.0 4.1
METAGGA = LAK
LORBIT = 1
RWIGS = 1.1 1.39 1.26 1.45 1.45

       N       E                     dE             d eps       ncg     rms          rms(c)
DAV:  46     0.133042119177E+03   -0.45391E-04   -0.30410E-04 17384   0.928E-02    0.525E-01
DAV:  47     0.133042098733E+03   -0.20445E-04   -0.19907E-04 15392   0.809E-02
   1 F= 0.13304210E+03 E0= 0.13304210E+03  d E =-.316570E-40  mag=    34.0002

band   180 # energy    4.12855227 # occ.  1.00000000
ion      s     py     pz     px    dxy    dyz    dz2    dxz  x2-y2  fy3x2   fxyz   fyz2    fz3   fxz2   fzx2    fx3    tot
    1  0.000  0.000  0.000  0.000  0.000  0.000  0.000  0.000  0.000  0.000  0.000  0.000  0.000  0.000  0.000  0.000  0.000
    2  0.000  0.000  0.000  0.000  0.000  0.000  0.000  0.000  0.000  0.000  0.000  0.000  0.000  0.000  0.000  0.000  0.000
    3  0.000  0.000  0.000  0.000  0.000  0.000  0.000  0.000  0.000  0.000  0.000  0.000  0.000  0.000  0.000  0.000  0.000
    4  0.000  0.000  0.000  0.000  0.000  0.000  0.000  0.000  0.000  0.000  0.000  0.000  0.000  0.000  0.000  0.000  0.000
    5  0.000  0.002  0.000  0.001  0.000  0.000  0.000  0.000  0.000  0.000  0.000  0.000  0.000  0.000  0.000  0.000  0.003
    6  0.000  0.001  0.001  0.001  0.000  0.000  0.000  0.000  0.000  0.000  0.000  0.000  0.000  0.000  0.000  0.000  0.003
    7  0.000  0.000  0.000  0.000  0.000  0.000  0.000  0.000  0.000  0.000  0.000  0.000  0.000  0.000  0.000  0.000  0.000
    8  0.000  0.000  0.001  0.001  0.000  0.000  0.000  0.000  0.000  0.000  0.000  0.000  0.000  0.000  0.000  0.000  0.003
    9  0.000  0.000  0.000  0.000  0.000  0.000  0.000  0.000  0.000  0.000  0.000  0.000  0.000  0.000  0.000  0.000  0.000
   10  0.000  0.000  0.000  0.000  0.000  0.000  0.000  0.000  0.000  0.000  0.000  0.000  0.000  0.000  0.000  0.000  0.000
   11  0.000  0.002  0.000  0.001  0.000  0.000  0.000  0.000  0.000  0.000  0.000  0.000  0.000  0.000  0.000  0.000  0.003
   12  0.000  0.000  0.000  0.000  0.000  0.000  0.000  0.000  0.000  0.000  0.000  0.000  0.000  0.000  0.000  0.000  0.000
   13  0.000  0.000  0.001  0.002  0.000  0.000  0.000  0.000  0.000  0.000  0.000  0.000  0.000  0.000  0.000  0.000  0.003
   14  0.000  0.000  0.000  0.000  0.000  0.000  0.000  0.000  0.000  0.000  0.000  0.000  0.000  0.000  0.000  0.000  0.000
   15  0.000  0.000  0.001  0.001  0.000  0.000  0.000  0.000  0.000  0.000  0.000  0.000  0.000  0.000  0.000  0.000  0.003
   16  0.000  0.002  0.000  0.000  0.000  0.000  0.000  0.000  0.000  0.000  0.000  0.000  0.000  0.000  0.000  0.000  0.003
   17  0.000  0.000  0.000  0.000  0.000  0.000  0.000  0.000  0.000  0.000  0.000  0.000  0.000  0.000  0.000  0.000  0.000
   18  0.000  0.000  0.000  0.000  0.000  0.000  0.000  0.000  0.000  0.000  0.000  0.000  0.000  0.000  0.000  0.000  0.000
   19  0.000  0.000  0.000  0.000  0.000  0.000  0.000  0.000  0.000  0.000  0.000  0.000  0.000  0.000  0.000  0.000  0.000
   20  0.000  0.000  0.000  0.000  0.000  0.000  0.000  0.000  0.000  0.000  0.000  0.000  0.000  0.000  0.000  0.000  0.000
   21  0.000  0.000  0.000  0.000  0.000  0.000  0.000  0.000  0.000  0.000  0.000  0.000  0.000  0.000  0.000  0.000  0.000
   22  0.000  0.002  0.000  0.001  0.000  0.000  0.000  0.000  0.000  0.000  0.000  0.000  0.000  0.000  0.000  0.000  0.003
   23  0.000  0.000  0.000  0.000  0.000  0.000  0.000  0.000  0.000  0.000  0.000  0.000  0.000  0.000  0.000  0.000  0.000
   24  0.000  0.000  0.000  0.000  0.000  0.000  0.000  0.000  0.000  0.000  0.000  0.000  0.000  0.000  0.000  0.000  0.000
   25  0.000  0.000  0.000  0.000  0.000  0.000  0.000  0.000  0.000  0.000  0.000  0.000  0.000  0.000  0.000  0.000  0.000
   26  0.000  0.000  0.000  0.000  0.000  0.000  0.000  0.000  0.000  0.000  0.000  0.000  0.000  0.000  0.000  0.000  0.000
   27  0.000  0.000  0.000  0.000  0.000  0.000  0.000  0.000  0.000  0.000  0.000  0.000  0.000  0.000  0.000  0.000  0.000
   28  0.000  0.000  0.000  0.000  0.000  0.000  0.000  0.000  0.000  0.000  0.000  0.000  0.000  0.000  0.000  0.000  0.000
   29  0.000  0.000  0.000  0.000  0.000  0.000  0.000  0.000  0.000  0.000  0.000  0.000  0.000  0.000  0.000  0.000  0.000
   30  0.000  0.000  0.000  0.000  0.000  0.000  0.000  0.000  0.000  0.000  0.000  0.000  0.000  0.000  0.000  0.000  0.000
   31  0.000  0.000  0.000  0.000  0.000  0.000  0.000  0.000  0.000  0.000  0.000  0.000  0.000  0.000  0.000  0.000  0.000
   32  0.000  0.000  0.000  0.000  0.000  0.000  0.000  0.000  0.000  0.000  0.000  0.000  0.000  0.000  0.000  0.000  0.000
   33  0.000  0.000  0.000  0.000  0.000  0.000  0.000  0.000  0.000  0.000  0.000  0.000  0.000  0.000  0.000  0.000  0.000
   34  0.000  0.000  0.000  0.000  0.000  0.000  0.000  0.000  0.000  0.001  0.001  0.000  0.000  0.000  0.000  0.000  0.003
   35  0.000  0.000  0.000  0.000  0.000  0.000  0.000  0.000  0.000  0.000  0.360  0.004  0.005  0.337  0.009  0.172  0.887
   36  0.000  0.000  0.000  0.000  0.000  0.000  0.000  0.000  0.000  0.001  0.024  0.001  0.000  0.032  0.001  0.004  0.063
tot    0.001  0.009  0.005  0.009  0.000  0.000  0.000  0.000  0.000  0.002  0.384  0.005  0.006  0.370  0.009  0.176  0.978
```

The filled states of r²SCAN+U, per eV and atom, summed from VASP's projections with a Gaussian of standard deviation 0.15 eV, and the two spectra in barns per eV and atom, are below. Rows with next to no filled states are left out.

| Binding energy (eV) | Cl s | Cl p | Mn s | Mn p | Mn d | Co s | Co d | Sr s | Sr p | Sr d | Eu p | Eu d | Eu f | At 1.5 keV | At 6 keV |
| --- | --- | --- | --- | --- | --- | --- | --- | --- | --- | --- | --- | --- | --- | --- | --- |
| -0.4 | 0.000 | 0.000 | 0.000 | 0.000 | 0.000 | 0.000 | 0.000 | 0.000 | 0.000 | 0.000 | 0.000 | 0.000 | 0.005 | 219 | 0.933 |
| -0.2 | 0.000 | 0.001 | 0.000 | 0.000 | 0.000 | 0.000 | 0.000 | 0.000 | 0.000 | 0.000 | 0.000 | 0.000 | 0.144 | 772 | 3.29 |
| 0.0 | 0.000 | 0.005 | 0.000 | 0.000 | 0.000 | 0.000 | 0.000 | 0.000 | 0.000 | 0.000 | 0.000 | 0.000 | 0.803 | 1570 | 6.68 |
| 0.2 | 0.000 | 0.005 | 0.000 | 0.000 | 0.000 | 0.000 | 0.000 | 0.000 | 0.000 | 0.000 | 0.000 | 0.000 | 1.087 | 1910 | 8.12 |
| 0.4 | 0.000 | 0.003 | 0.000 | 0.000 | 0.000 | 0.000 | 0.000 | 0.000 | 0.000 | 0.000 | 0.000 | 0.000 | 0.638 | 1440 | 6.12 |
| 0.6 | 0.000 | 0.001 | 0.000 | 0.000 | 0.000 | 0.000 | 0.000 | 0.000 | 0.000 | 0.000 | 0.000 | 0.000 | 0.146 | 682 | 2.9 |
| 0.8 | 0.000 | 0.000 | 0.000 | 0.000 | 0.000 | 0.000 | 0.000 | 0.000 | 0.000 | 0.000 | 0.000 | 0.000 | 0.007 | 199 | 0.845 |
| 2.4 | 0.000 | 0.007 | 0.000 | 0.000 | 0.004 | 0.000 | 0.000 | 0.000 | 0.000 | 0.000 | 0.000 | 0.000 | 0.000 | 16 | 0.154 |
| 2.6 | 0.000 | 0.043 | 0.000 | 0.000 | 0.024 | 0.000 | 0.001 | 0.000 | 0.000 | 0.000 | 0.000 | 0.000 | 0.000 | 49.2 | 0.487 |
| 2.8 | 0.001 | 0.121 | 0.000 | 0.000 | 0.042 | 0.000 | 0.005 | 0.000 | 0.000 | 0.000 | 0.000 | 0.001 | 0.001 | 121 | 1.23 |
| 3.0 | 0.001 | 0.334 | 0.000 | 0.001 | 0.042 | 0.000 | 0.027 | 0.000 | 0.001 | 0.002 | 0.001 | 0.002 | 0.002 | 243 | 2.55 |
| 3.2 | 0.001 | 0.682 | 0.000 | 0.001 | 0.035 | 0.000 | 0.048 | 0.000 | 0.002 | 0.005 | 0.002 | 0.004 | 0.003 | 391 | 4.19 |
| 3.4 | 0.002 | 0.929 | 0.000 | 0.001 | 0.027 | 0.000 | 0.055 | 0.000 | 0.003 | 0.008 | 0.003 | 0.005 | 0.004 | 500 | 5.47 |
| 3.6 | 0.002 | 0.928 | 0.000 | 0.001 | 0.026 | 0.000 | 0.045 | 0.000 | 0.004 | 0.009 | 0.003 | 0.005 | 0.003 | 534 | 5.99 |
| 3.8 | 0.003 | 0.866 | 0.000 | 0.002 | 0.027 | 0.000 | 0.028 | 0.000 | 0.005 | 0.008 | 0.003 | 0.005 | 0.003 | 520 | 5.98 |
| 4.0 | 0.003 | 0.823 | 0.000 | 0.002 | 0.030 | 0.000 | 0.024 | 0.001 | 0.006 | 0.008 | 0.003 | 0.005 | 0.002 | 493 | 5.81 |
| 4.2 | 0.003 | 0.738 | 0.001 | 0.003 | 0.034 | 0.000 | 0.024 | 0.001 | 0.006 | 0.008 | 0.003 | 0.005 | 0.002 | 471 | 5.68 |
| 4.4 | 0.004 | 0.723 | 0.001 | 0.003 | 0.043 | 0.000 | 0.027 | 0.002 | 0.006 | 0.008 | 0.004 | 0.006 | 0.001 | 468 | 5.79 |
| 4.6 | 0.004 | 0.754 | 0.001 | 0.004 | 0.053 | 0.000 | 0.029 | 0.002 | 0.007 | 0.010 | 0.005 | 0.007 | 0.001 | 487 | 6.14 |
| 4.8 | 0.004 | 0.819 | 0.001 | 0.004 | 0.067 | 0.000 | 0.028 | 0.003 | 0.009 | 0.012 | 0.005 | 0.008 | 0.001 | 510 | 6.5 |
| 5.0 | 0.003 | 0.840 | 0.001 | 0.005 | 0.079 | 0.000 | 0.024 | 0.004 | 0.011 | 0.014 | 0.004 | 0.007 | 0.001 | 501 | 6.42 |
| 5.2 | 0.003 | 0.701 | 0.002 | 0.005 | 0.082 | 0.000 | 0.023 | 0.004 | 0.009 | 0.012 | 0.003 | 0.004 | 0.000 | 443 | 5.66 |
| 5.4 | 0.002 | 0.509 | 0.002 | 0.006 | 0.080 | 0.001 | 0.026 | 0.004 | 0.005 | 0.006 | 0.002 | 0.003 | 0.000 | 358 | 4.53 |
| 5.6 | 0.002 | 0.372 | 0.002 | 0.006 | 0.090 | 0.001 | 0.032 | 0.003 | 0.003 | 0.003 | 0.001 | 0.002 | 0.000 | 284 | 3.5 |
| 5.8 | 0.002 | 0.292 | 0.002 | 0.006 | 0.110 | 0.001 | 0.036 | 0.002 | 0.002 | 0.002 | 0.001 | 0.001 | 0.000 | 234 | 2.75 |
| 6.0 | 0.002 | 0.227 | 0.004 | 0.005 | 0.112 | 0.001 | 0.050 | 0.001 | 0.001 | 0.001 | 0.001 | 0.001 | 0.000 | 197 | 2.24 |
| 6.2 | 0.002 | 0.168 | 0.006 | 0.003 | 0.103 | 0.002 | 0.059 | 0.001 | 0.001 | 0.001 | 0.001 | 0.001 | 0.000 | 165 | 1.86 |
| 6.4 | 0.002 | 0.133 | 0.007 | 0.001 | 0.101 | 0.002 | 0.038 | 0.000 | 0.001 | 0.001 | 0.000 | 0.000 | 0.000 | 132 | 1.55 |
| 6.6 | 0.001 | 0.097 | 0.007 | 0.001 | 0.074 | 0.002 | 0.015 | 0.000 | 0.000 | 0.000 | 0.000 | 0.000 | 0.000 | 103 | 1.33 |
| 6.8 | 0.001 | 0.091 | 0.008 | 0.001 | 0.051 | 0.006 | 0.009 | 0.000 | 0.000 | 0.000 | 0.000 | 0.000 | 0.000 | 80.7 | 1.17 |
| 7.0 | 0.001 | 0.068 | 0.006 | 0.001 | 0.022 | 0.007 | 0.015 | 0.000 | 0.000 | 0.000 | 0.000 | 0.000 | 0.000 | 61.3 | 0.922 |
| 7.2 | 0.001 | 0.023 | 0.001 | 0.000 | 0.005 | 0.003 | 0.022 | 0.000 | 0.000 | 0.000 | 0.000 | 0.000 | 0.000 | 48.1 | 0.602 |
| 7.4 | 0.000 | 0.015 | 0.000 | 0.000 | 0.001 | 0.000 | 0.071 | 0.000 | 0.000 | 0.000 | 0.000 | 0.000 | 0.000 | 49.5 | 0.42 |
| 7.6 | 0.001 | 0.024 | 0.001 | 0.000 | 0.002 | 0.000 | 0.104 | 0.000 | 0.000 | 0.000 | 0.000 | 0.000 | 0.000 | 53.4 | 0.376 |
| 7.8 | 0.001 | 0.021 | 0.001 | 0.000 | 0.003 | 0.001 | 0.070 | 0.000 | 0.000 | 0.000 | 0.000 | 0.000 | 0.000 | 42.2 | 0.296 |
| 8.0 | 0.000 | 0.005 | 0.000 | 0.000 | 0.001 | 0.000 | 0.016 | 0.000 | 0.000 | 0.000 | 0.000 | 0.000 | 0.000 | 21.3 | 0.154 |
| 8.2 | 0.000 | 0.000 | 0.000 | 0.000 | 0.000 | 0.000 | 0.001 | 0.000 | 0.000 | 0.000 | 0.000 | 0.000 | 0.000 | 6.47 | 0.048 |
| 15.4 | 0.005 | 0.000 | 0.000 | 0.000 | 0.000 | 0.000 | 0.000 | 0.000 | 0.000 | 0.000 | 0.002 | 0.000 | 0.000 | 74.7 | 3.09 |
| 15.6 | 0.063 | 0.000 | 0.000 | 0.000 | 0.000 | 0.000 | 0.000 | 0.000 | 0.003 | 0.000 | 0.025 | 0.000 | 0.000 | 246 | 9.89 |
| 15.8 | 0.250 | 0.000 | 0.000 | 0.000 | 0.000 | 0.000 | 0.000 | 0.000 | 0.015 | 0.000 | 0.066 | 0.000 | 0.000 | 553 | 21.6 |
| 16.0 | 0.533 | 0.000 | 0.000 | 0.000 | 0.000 | 0.000 | 0.000 | 0.000 | 0.042 | 0.000 | 0.063 | 0.001 | 0.000 | 922 | 34.9 |
| 16.2 | 0.795 | 0.000 | 0.000 | 0.000 | 0.001 | 0.000 | 0.000 | 0.000 | 0.073 | 0.001 | 0.047 | 0.001 | 0.000 | 1200 | 44.4 |
| 16.4 | 0.807 | 0.000 | 0.000 | 0.001 | 0.001 | 0.000 | 0.000 | 0.000 | 0.073 | 0.001 | 0.041 | 0.000 | 0.000 | 1260 | 46.4 |
| 16.6 | 0.691 | 0.000 | 0.001 | 0.001 | 0.002 | 0.000 | 0.001 | 0.001 | 0.054 | 0.001 | 0.030 | 0.000 | 0.000 | 1150 | 42.1 |
| 16.8 | 0.593 | 0.000 | 0.001 | 0.002 | 0.002 | 0.000 | 0.001 | 0.000 | 0.040 | 0.000 | 0.031 | 0.000 | 0.000 | 958 | 35.8 |
| 17.0 | 0.367 | 0.000 | 0.001 | 0.001 | 0.001 | 0.001 | 0.001 | 0.000 | 0.028 | 0.000 | 0.057 | 0.000 | 0.000 | 778 | 30.9 |
| 17.2 | 0.212 | 0.001 | 0.001 | 0.001 | 0.000 | 0.001 | 0.001 | 0.000 | 0.018 | 0.000 | 0.164 | 0.000 | 0.000 | 672 | 29.3 |
| 17.4 | 0.165 | 0.001 | 0.001 | 0.000 | 0.000 | 0.001 | 0.001 | 0.000 | 0.017 | 0.000 | 0.220 | 0.000 | 0.000 | 606 | 28.2 |
| 17.6 | 0.094 | 0.001 | 0.000 | 0.000 | 0.000 | 0.001 | 0.000 | 0.000 | 0.013 | 0.000 | 0.170 | 0.000 | 0.000 | 554 | 25.6 |
| 17.8 | 0.060 | 0.001 | 0.000 | 0.000 | 0.000 | 0.000 | 0.000 | 0.000 | 0.051 | 0.000 | 0.136 | 0.000 | 0.000 | 665 | 26.9 |
| 18.0 | 0.046 | 0.001 | 0.000 | 0.000 | 0.000 | 0.000 | 0.000 | 0.000 | 0.403 | 0.000 | 0.077 | 0.000 | 0.000 | 1070 | 36.9 |
| 18.2 | 0.047 | 0.002 | 0.000 | 0.000 | 0.000 | 0.000 | 0.000 | 0.000 | 1.003 | 0.000 | 0.018 | 0.000 | 0.000 | 1570 | 50.2 |
| 18.4 | 0.060 | 0.002 | 0.000 | 0.000 | 0.000 | 0.000 | 0.000 | 0.000 | 1.109 | 0.000 | 0.004 | 0.000 | 0.000 | 1770 | 55.2 |
| 18.6 | 0.066 | 0.001 | 0.000 | 0.000 | 0.000 | 0.000 | 0.000 | 0.000 | 0.897 | 0.000 | 0.001 | 0.000 | 0.000 | 1530 | 47.5 |
| 18.8 | 0.052 | 0.001 | 0.000 | 0.000 | 0.000 | 0.000 | 0.000 | 0.000 | 0.551 | 0.000 | 0.000 | 0.000 | 0.000 | 1020 | 31.5 |
| 19.0 | 0.017 | 0.000 | 0.000 | 0.000 | 0.000 | 0.000 | 0.000 | 0.000 | 0.162 | 0.000 | 0.000 | 0.000 | 0.000 | 491 | 15.3 |
| 19.2 | 0.001 | 0.000 | 0.000 | 0.000 | 0.000 | 0.000 | 0.000 | 0.000 | 0.012 | 0.000 | 0.000 | 0.000 | 0.000 | 172 | 5.77 |
| 19.4 | 0.000 | 0.000 | 0.000 | 0.000 | 0.000 | 0.000 | 0.000 | 0.000 | 0.000 | 0.000 | 0.005 | 0.000 | 0.000 | 122 | 6.09 |
| 19.6 | 0.001 | 0.000 | 0.000 | 0.000 | 0.000 | 0.000 | 0.000 | 0.000 | 0.000 | 0.000 | 0.099 | 0.000 | 0.000 | 285 | 15.8 |
| 19.8 | 0.006 | 0.001 | 0.000 | 0.000 | 0.000 | 0.000 | 0.000 | 0.000 | 0.000 | 0.000 | 0.369 | 0.000 | 0.000 | 501 | 28 |
| 20.0 | 0.008 | 0.001 | 0.000 | 0.000 | 0.000 | 0.000 | 0.000 | 0.000 | 0.000 | 0.000 | 0.378 | 0.000 | 0.000 | 546 | 30.5 |
| 20.2 | 0.005 | 0.000 | 0.000 | 0.000 | 0.000 | 0.000 | 0.000 | 0.000 | 0.000 | 0.000 | 0.207 | 0.000 | 0.000 | 378 | 21.1 |
| 20.4 | 0.001 | 0.000 | 0.000 | 0.000 | 0.000 | 0.000 | 0.000 | 0.000 | 0.000 | 0.000 | 0.040 | 0.000 | 0.000 | 168 | 9.37 |
| 20.6 | 0.000 | 0.000 | 0.000 | 0.000 | 0.000 | 0.000 | 0.000 | 0.000 | 0.000 | 0.000 | 0.002 | 0.000 | 0.000 | 45.9 | 2.56 |

The peaks at 1.5 keV are below. A peak's place in LAK is the energy that has the same share of the electrons above it.

| Phase | Binding energy (eV) | In LAK (eV) | Height (b/eV per atom) | Made of |
| --- | --- | --- | --- | --- |
| F1-1 | 0.2 ± <0.1 | 0.2 | 1910 | Eu f 100% |
| F1-1 | 3.6 ± <0.1 | 3.6 | 534 | Cl p 87% |
| F1-1 | 4.9 ± <0.1 | 4.9 | 511 | Cl p 81% |
| F1-1 | 16.4 ± 0.1 | 16.5 | 1260 | Cl s 85% |
| F1-1 | 18.4 ± <0.1 | 18.4 | 1770 | Sr p 94% |
| F1-1 | 19.9 ± 0.1 | 19.8 | 555 | Eu p 98% |

### SrCl2, a competing phase

In r²SCAN, on a 7×7×7 mesh, the highest filled level is at 0.7478 eV. The settings and the last cycles are below, and then, as a sample of VASP's projections, those of the highest filled band at the first k-point. The atoms are 2 Cl, 1 Sr, in that order.

```
ENCUT = 500
ISMEAR = 0
SIGMA = 0.03
METAGGA = R2SCAN
LORBIT = 1
RWIGS = 1.1 1.45

       N       E                     dE             d eps       ncg     rms          rms(c)
DAV:   5    -0.404255402549E+02   -0.24606E-04   -0.59061E-05  1776   0.484E-02    0.120E-01
DAV:   6    -0.404255421026E+02   -0.18477E-05   -0.50928E-06  1584   0.136E-02
   1 F= -.40425542E+02 E0= -.40425542E+02  d E =-.552970E-29

band    12 # energy    0.43406196 # occ.  2.00000000
ion      s     py     pz     px    dxy    dyz    dz2    dxz  x2-y2  fy3x2   fxyz   fyz2    fz3   fxz2   fzx2    fx3    tot
    1  0.000  0.108  0.108  0.108  0.000  0.000  0.000  0.000  0.000  0.000  0.000  0.000  0.000  0.000  0.000  0.000  0.323
    2  0.000  0.108  0.108  0.108  0.000  0.000  0.000  0.000  0.000  0.000  0.000  0.000  0.000  0.000  0.000  0.000  0.323
    3  0.000  0.003  0.003  0.003  0.000  0.000  0.000  0.000  0.000  0.001  0.000  0.000  0.001  0.000  0.000  0.001  0.012
tot    0.000  0.218  0.218  0.218  0.000  0.000  0.000  0.000  0.000  0.001  0.000  0.000  0.001  0.000  0.000  0.001  0.658
```

In LAK, on a 7×7×7 mesh, the highest filled level is at 0.7006 eV. The settings and the last cycles are below, and then, as a sample of VASP's projections, those of the highest filled band at the first k-point. The atoms are 2 Cl, 1 Sr, in that order.

```
ENCUT = 500
ISMEAR = 0
SIGMA = 0.03
METAGGA = LAK
LORBIT = 1
RWIGS = 1.1 1.45

       N       E                     dE             d eps       ncg     rms          rms(c)
DAV:   7     0.770636876838E+01    0.15881E-05   -0.60680E-05  1536   0.418E-02    0.356E-02
DAV:   8     0.770636653473E+01   -0.22336E-05   -0.21779E-06  1824   0.897E-03
   1 F= 0.77063665E+01 E0= 0.77063665E+01  d E =-.325582E-27

band    12 # energy    0.39037935 # occ.  2.00000000
ion      s     py     pz     px    dxy    dyz    dz2    dxz  x2-y2  fy3x2   fxyz   fyz2    fz3   fxz2   fzx2    fx3    tot
    1  0.000  0.108  0.108  0.108  0.000  0.000  0.000  0.000  0.000  0.000  0.000  0.000  0.000  0.000  0.000  0.000  0.323
    2  0.000  0.108  0.108  0.108  0.000  0.000  0.000  0.000  0.000  0.000  0.000  0.000  0.000  0.000  0.000  0.000  0.323
    3  0.000  0.003  0.003  0.003  0.000  0.000  0.000  0.000  0.000  0.001  0.000  0.000  0.001  0.000  0.000  0.001  0.011
tot    0.000  0.218  0.218  0.218  0.000  0.000  0.000  0.000  0.000  0.001  0.000  0.000  0.001  0.000  0.000  0.001  0.658
```

The filled states of r²SCAN, per eV and atom, summed from VASP's projections with a Gaussian of standard deviation 0.15 eV, and the two spectra in barns per eV and atom, are below. Rows with next to no filled states are left out.

| Binding energy (eV) | Cl s | Cl p | Sr s | Sr p | Sr d | At 1.5 keV | At 6 keV |
| --- | --- | --- | --- | --- | --- | --- | --- |
| -0.4 | 0.000 | 0.002 | 0.000 | 0.000 | 0.000 | 17.3 | 0.182 |
| -0.2 | 0.000 | 0.039 | 0.000 | 0.000 | 0.000 | 79.2 | 0.839 |
| 0.0 | 0.000 | 0.286 | 0.000 | 0.001 | 0.003 | 235 | 2.51 |
| 0.2 | 0.001 | 0.923 | 0.000 | 0.005 | 0.015 | 458 | 4.97 |
| 0.4 | 0.002 | 1.386 | 0.001 | 0.011 | 0.026 | 610 | 6.72 |
| 0.6 | 0.003 | 1.123 | 0.001 | 0.012 | 0.020 | 605 | 6.81 |
| 0.8 | 0.003 | 0.848 | 0.001 | 0.011 | 0.015 | 526 | 6.07 |
| 1.0 | 0.004 | 0.839 | 0.002 | 0.013 | 0.014 | 458 | 5.42 |
| 1.2 | 0.003 | 0.620 | 0.002 | 0.010 | 0.012 | 421 | 5.09 |
| 1.4 | 0.004 | 0.712 | 0.004 | 0.011 | 0.017 | 440 | 5.4 |
| 1.6 | 0.004 | 0.836 | 0.005 | 0.014 | 0.024 | 517 | 6.43 |
| 1.8 | 0.004 | 1.099 | 0.007 | 0.022 | 0.030 | 605 | 7.6 |
| 2.0 | 0.003 | 1.234 | 0.008 | 0.028 | 0.035 | 605 | 7.69 |
| 2.2 | 0.002 | 0.813 | 0.009 | 0.018 | 0.021 | 467 | 6.07 |
| 2.4 | 0.001 | 0.366 | 0.009 | 0.005 | 0.006 | 278 | 3.75 |
| 2.6 | 0.000 | 0.191 | 0.007 | 0.001 | 0.002 | 138 | 1.95 |
| 2.8 | 0.000 | 0.061 | 0.002 | 0.000 | 0.001 | 58 | 0.839 |
| 3.0 | 0.000 | 0.007 | 0.000 | 0.000 | 0.000 | 18.3 | 0.269 |
| 12.6 | 0.007 | 0.000 | 0.000 | 0.001 | 0.000 | 218 | 7.65 |
| 12.8 | 0.191 | 0.000 | 0.000 | 0.031 | 0.000 | 794 | 27.9 |
| 13.0 | 1.155 | 0.000 | 0.000 | 0.173 | 0.002 | 1670 | 59 |
| 13.2 | 1.783 | 0.000 | 0.001 | 0.236 | 0.004 | 2100 | 74 |
| 13.4 | 1.015 | 0.001 | 0.002 | 0.122 | 0.002 | 1630 | 57.6 |
| 13.6 | 0.318 | 0.000 | 0.001 | 0.039 | 0.000 | 832 | 29.4 |
| 13.8 | 0.077 | 0.000 | 0.000 | 0.009 | 0.000 | 298 | 10.6 |
| 14.0 | 0.012 | 0.000 | 0.000 | 0.001 | 0.000 | 79.6 | 2.82 |
| 14.2 | 0.001 | 0.000 | 0.000 | 0.000 | 0.000 | 17.8 | 0.622 |
| 14.6 | 0.000 | 0.000 | 0.000 | 0.002 | 0.000 | 244 | 7.48 |
| 14.8 | 0.001 | 0.000 | 0.000 | 0.128 | 0.000 | 1100 | 33.9 |
| 15.0 | 0.014 | 0.003 | 0.000 | 1.462 | 0.000 | 2830 | 87.1 |
| 15.2 | 0.088 | 0.007 | 0.000 | 3.414 | 0.000 | 4260 | 131 |
| 15.4 | 0.184 | 0.004 | 0.000 | 2.527 | 0.000 | 3890 | 120 |
| 15.6 | 0.103 | 0.001 | 0.000 | 0.889 | 0.000 | 2230 | 69 |
| 15.8 | 0.013 | 0.000 | 0.000 | 0.097 | 0.000 | 800 | 24.8 |
| 16.0 | 0.000 | 0.000 | 0.000 | 0.002 | 0.000 | 176 | 5.46 |
| 33.2 | 0.000 | 0.000 | 0.001 | 0.000 | 0.000 | 156 | 9.77 |
| 33.4 | 0.000 | 0.000 | 0.075 | 0.000 | 0.000 | 669 | 42 |
| 33.6 | 0.000 | 0.000 | 0.855 | 0.000 | 0.000 | 1570 | 98.4 |
| 33.8 | 0.000 | 0.000 | 1.638 | 0.000 | 0.000 | 2100 | 132 |
| 34.0 | 0.000 | 0.000 | 0.531 | 0.000 | 0.000 | 2040 | 128 |

The peaks at 1.5 keV are below. A peak's place in LAK is the energy that has the same share of the electrons above it.

| Phase | Binding energy (eV) | In LAK (eV) | Height (b/eV per atom) | Made of |
| --- | --- | --- | --- | --- |
| SrCl2 | 0.5 ± <0.1 | 0.5 | 625 | Cl p 95% |
| SrCl2 | 1.9 ± 0.1 | 1.8 | 622 | Cl p 89% |
| SrCl2 | 13.2 ± 0.1 | 13.3 | 2100 | Cl s 86%, Sr p 14% |
| SrCl2 | 15.3 ± <0.1 | 15.3 | 4320 | Sr p 96% |
| SrCl2 | 33.8 ± 0.1 | 33.9 | 2100 | Sr s 100% |

### EuCl2, a competing phase

In r²SCAN+U, on a 6×4×3 mesh, the highest filled level is at 5.0693 eV. The settings and the last cycles are below, and then, as a sample of VASP's projections, those of the highest filled band of spin up at the first k-point. The atoms are 8 Cl, 4 Eu, in that order.

```
ENCUT = 500
ISMEAR = 0
SIGMA = 0.03
ISPIN = 2
LDAU = True
LDAUL = -1 3
LDAUU = 0.0 4.1
METAGGA = R2SCAN
LORBIT = 1
RWIGS = 1.1 1.45

       N       E                     dE             d eps       ncg     rms          rms(c)
DAV:  26    -0.237541329019E+03   -0.11334E-04   -0.15907E-04  7027   0.301E-02    0.288E-02
DAV:  27    -0.237541335531E+03   -0.65120E-05   -0.10736E-04  6846   0.278E-02
   1 F= -.23754134E+03 E0= -.23754134E+03  d E =-.658930E-13  mag=    28.0000

band    76 # energy    5.04567030 # occ.  1.00000000
ion      s     py     pz     px    dxy    dyz    dz2    dxz  x2-y2  fy3x2   fxyz   fyz2    fz3   fxz2   fzx2    fx3    tot
    1  0.000  0.000  0.000  0.001  0.000  0.000  0.000  0.000  0.000  0.000  0.000  0.000  0.000  0.000  0.000  0.000  0.001
    2  0.000  0.000  0.000  0.001  0.000  0.000  0.000  0.000  0.000  0.000  0.000  0.000  0.000  0.000  0.000  0.000  0.001
    3  0.000  0.000  0.000  0.001  0.000  0.000  0.000  0.000  0.000  0.000  0.000  0.000  0.000  0.000  0.000  0.000  0.001
    4  0.000  0.000  0.000  0.001  0.000  0.000  0.000  0.000  0.000  0.000  0.000  0.000  0.000  0.000  0.000  0.000  0.001
    5  0.000  0.000  0.002  0.000  0.000  0.000  0.000  0.000  0.000  0.000  0.000  0.000  0.000  0.000  0.000  0.000  0.002
    6  0.000  0.000  0.002  0.000  0.000  0.000  0.000  0.000  0.000  0.000  0.000  0.000  0.000  0.000  0.000  0.000  0.002
    7  0.000  0.000  0.002  0.000  0.000  0.000  0.000  0.000  0.000  0.000  0.000  0.000  0.000  0.000  0.000  0.000  0.002
    8  0.000  0.000  0.002  0.000  0.000  0.000  0.000  0.000  0.000  0.000  0.000  0.000  0.000  0.000  0.000  0.000  0.002
    9  0.000  0.000  0.000  0.000  0.000  0.000  0.000  0.000  0.000  0.000  0.000  0.000  0.044  0.045  0.069  0.082  0.241
   10  0.000  0.000  0.000  0.000  0.000  0.000  0.000  0.000  0.000  0.000  0.000  0.000  0.044  0.045  0.069  0.082  0.241
   11  0.000  0.000  0.000  0.000  0.000  0.000  0.000  0.000  0.000  0.000  0.000  0.000  0.044  0.045  0.069  0.082  0.241
   12  0.000  0.000  0.000  0.000  0.000  0.000  0.000  0.000  0.000  0.000  0.000  0.000  0.044  0.045  0.069  0.082  0.241
tot    0.000  0.000  0.008  0.007  0.000  0.000  0.002  0.001  0.001  0.000  0.000  0.000  0.176  0.179  0.275  0.328  0.978
```

In LAK+U, on a 6×4×3 mesh, the highest filled level is at 5.0387 eV. The settings and the last cycles are below, and then, as a sample of VASP's projections, those of the highest filled band of spin up at the first k-point. The atoms are 8 Cl, 4 Eu, in that order.

```
ENCUT = 500
ISMEAR = 0
SIGMA = 0.03
ISPIN = 2
LDAU = True
LDAUL = -1 3
LDAUU = 0.0 4.1
METAGGA = LAK
LORBIT = 1
RWIGS = 1.1 1.45

       N       E                     dE             d eps       ncg     rms          rms(c)
DAV:  37     0.120294066423E+03    0.28662E-04   -0.10249E-04 11642   0.386E-02    0.416E-01
DAV:  38     0.120294064400E+03   -0.20236E-05   -0.27340E-05  9138   0.269E-02
   1 F= 0.12029406E+03 E0= 0.12029406E+03  d E =-.428442E-32  mag=    28.0000

band    76 # energy    5.01624551 # occ.  1.00000000
ion      s     py     pz     px    dxy    dyz    dz2    dxz  x2-y2  fy3x2   fxyz   fyz2    fz3   fxz2   fzx2    fx3    tot
    1  0.000  0.000  0.000  0.001  0.000  0.000  0.000  0.000  0.000  0.000  0.000  0.000  0.000  0.000  0.000  0.000  0.001
    2  0.000  0.000  0.000  0.001  0.000  0.000  0.000  0.000  0.000  0.000  0.000  0.000  0.000  0.000  0.000  0.000  0.001
    3  0.000  0.000  0.000  0.001  0.000  0.000  0.000  0.000  0.000  0.000  0.000  0.000  0.000  0.000  0.000  0.000  0.001
    4  0.000  0.000  0.000  0.001  0.000  0.000  0.000  0.000  0.000  0.000  0.000  0.000  0.000  0.000  0.000  0.000  0.001
    5  0.000  0.000  0.002  0.000  0.000  0.000  0.000  0.000  0.000  0.000  0.000  0.000  0.000  0.000  0.000  0.000  0.002
    6  0.000  0.000  0.002  0.000  0.000  0.000  0.000  0.000  0.000  0.000  0.000  0.000  0.000  0.000  0.000  0.000  0.002
    7  0.000  0.000  0.002  0.000  0.000  0.000  0.000  0.000  0.000  0.000  0.000  0.000  0.000  0.000  0.000  0.000  0.002
    8  0.000  0.000  0.002  0.000  0.000  0.000  0.000  0.000  0.000  0.000  0.000  0.000  0.000  0.000  0.000  0.000  0.002
    9  0.000  0.000  0.000  0.000  0.000  0.000  0.000  0.000  0.000  0.000  0.000  0.000  0.044  0.045  0.069  0.082  0.241
   10  0.000  0.000  0.000  0.000  0.000  0.000  0.000  0.000  0.000  0.000  0.000  0.000  0.044  0.045  0.069  0.082  0.241
   11  0.000  0.000  0.000  0.000  0.000  0.000  0.000  0.000  0.000  0.000  0.000  0.000  0.044  0.045  0.069  0.082  0.241
   12  0.000  0.000  0.000  0.000  0.000  0.000  0.000  0.000  0.000  0.000  0.000  0.000  0.044  0.045  0.069  0.082  0.241
tot    0.000  0.000  0.008  0.007  0.000  0.000  0.002  0.001  0.001  0.000  0.000  0.000  0.177  0.179  0.277  0.327  0.978
```

The filled states of r²SCAN+U, per eV and atom, summed from VASP's projections with a Gaussian of standard deviation 0.15 eV, and the two spectra in barns per eV and atom, are below. Rows with next to no filled states are left out.

| Binding energy (eV) | Cl s | Cl p | Eu s | Eu p | Eu d | Eu f | At 1.5 keV | At 6 keV |
| --- | --- | --- | --- | --- | --- | --- | --- | --- |
| -0.4 | 0.000 | 0.000 | 0.000 | 0.000 | 0.000 | 0.025 | 1190 | 5.05 |
| -0.2 | 0.000 | 0.006 | 0.000 | 0.000 | 0.001 | 0.773 | 4090 | 17.4 |
| 0.0 | 0.001 | 0.026 | 0.000 | 0.000 | 0.003 | 4.483 | 7740 | 32.9 |
| 0.2 | 0.001 | 0.021 | 0.000 | 0.000 | 0.003 | 4.966 | 8020 | 34.2 |
| 0.4 | 0.000 | 0.003 | 0.000 | 0.000 | 0.001 | 1.039 | 4560 | 19.4 |
| 0.6 | 0.000 | 0.000 | 0.000 | 0.000 | 0.000 | 0.040 | 1420 | 6.03 |
| 2.6 | 0.000 | 0.020 | 0.000 | 0.000 | 0.000 | 0.000 | 72 | 0.903 |
| 2.8 | 0.000 | 0.243 | 0.000 | 0.003 | 0.003 | 0.002 | 219 | 2.72 |
| 3.0 | 0.001 | 0.810 | 0.001 | 0.008 | 0.012 | 0.010 | 425 | 5.23 |
| 3.2 | 0.001 | 1.086 | 0.001 | 0.009 | 0.021 | 0.015 | 580 | 7.11 |
| 3.4 | 0.002 | 1.075 | 0.001 | 0.008 | 0.025 | 0.014 | 637 | 7.88 |
| 3.6 | 0.002 | 1.068 | 0.002 | 0.010 | 0.027 | 0.012 | 630 | 8 |
| 3.8 | 0.003 | 0.995 | 0.002 | 0.011 | 0.026 | 0.010 | 582 | 7.64 |
| 4.0 | 0.003 | 0.768 | 0.002 | 0.010 | 0.022 | 0.008 | 514 | 7.06 |
| 4.2 | 0.004 | 0.709 | 0.003 | 0.012 | 0.021 | 0.006 | 471 | 6.83 |
| 4.4 | 0.004 | 0.723 | 0.003 | 0.016 | 0.022 | 0.005 | 460 | 7.03 |
| 4.6 | 0.004 | 0.689 | 0.003 | 0.018 | 0.022 | 0.005 | 458 | 7.34 |
| 4.8 | 0.004 | 0.705 | 0.005 | 0.020 | 0.023 | 0.004 | 454 | 7.57 |
| 5.0 | 0.003 | 0.677 | 0.006 | 0.021 | 0.022 | 0.003 | 438 | 7.47 |
| 5.2 | 0.003 | 0.610 | 0.008 | 0.016 | 0.019 | 0.002 | 402 | 6.93 |
| 5.4 | 0.003 | 0.581 | 0.013 | 0.011 | 0.017 | 0.002 | 341 | 5.86 |
| 5.6 | 0.002 | 0.403 | 0.011 | 0.005 | 0.012 | 0.002 | 239 | 4.08 |
| 5.8 | 0.000 | 0.129 | 0.004 | 0.001 | 0.004 | 0.000 | 122 | 2.07 |
| 6.0 | 0.000 | 0.015 | 0.000 | 0.000 | 0.001 | 0.000 | 41.2 | 0.696 |
| 15.2 | 0.011 | 0.000 | 0.000 | 0.008 | 0.000 | 0.000 | 148 | 6.65 |
| 15.4 | 0.116 | 0.000 | 0.000 | 0.079 | 0.000 | 0.000 | 441 | 19.4 |
| 15.6 | 0.355 | 0.000 | 0.000 | 0.203 | 0.001 | 0.000 | 914 | 38.9 |
| 15.8 | 0.725 | 0.000 | 0.000 | 0.215 | 0.002 | 0.000 | 1450 | 59.4 |
| 16.0 | 1.336 | 0.001 | 0.001 | 0.191 | 0.003 | 0.000 | 1770 | 70 |
| 16.2 | 1.086 | 0.000 | 0.001 | 0.123 | 0.003 | 0.000 | 1540 | 60.1 |
| 16.4 | 0.455 | 0.000 | 0.001 | 0.056 | 0.001 | 0.000 | 966 | 37.8 |
| 16.6 | 0.160 | 0.000 | 0.001 | 0.022 | 0.000 | 0.000 | 580 | 25 |
| 16.8 | 0.061 | 0.000 | 0.000 | 0.116 | 0.000 | 0.000 | 729 | 37.9 |
| 17.0 | 0.028 | 0.003 | 0.000 | 0.774 | 0.000 | 0.000 | 1280 | 70.4 |
| 17.2 | 0.056 | 0.005 | 0.000 | 1.193 | 0.000 | 0.000 | 1610 | 88.5 |
| 17.4 | 0.082 | 0.003 | 0.000 | 0.633 | 0.000 | 0.000 | 1370 | 74.6 |
| 17.6 | 0.112 | 0.001 | 0.000 | 0.340 | 0.000 | 0.000 | 1000 | 52.9 |
| 17.8 | 0.158 | 0.001 | 0.000 | 0.355 | 0.000 | 0.000 | 766 | 39.5 |
| 18.0 | 0.114 | 0.001 | 0.000 | 0.229 | 0.000 | 0.000 | 525 | 26.7 |
| 18.2 | 0.028 | 0.000 | 0.000 | 0.053 | 0.000 | 0.000 | 253 | 12.8 |
| 18.4 | 0.002 | 0.000 | 0.000 | 0.003 | 0.000 | 0.000 | 76.3 | 3.85 |
| 19.2 | 0.000 | 0.000 | 0.000 | 0.001 | 0.000 | 0.000 | 138 | 7.75 |
| 19.4 | 0.000 | 0.000 | 0.000 | 0.067 | 0.000 | 0.000 | 635 | 35.6 |
| 19.6 | 0.004 | 0.001 | 0.000 | 0.808 | 0.000 | 0.000 | 1640 | 91.7 |
| 19.8 | 0.024 | 0.003 | 0.000 | 1.997 | 0.000 | 0.000 | 2390 | 134 |
| 20.0 | 0.034 | 0.002 | 0.000 | 1.276 | 0.000 | 0.000 | 2020 | 113 |
| 20.2 | 0.011 | 0.000 | 0.000 | 0.259 | 0.000 | 0.000 | 995 | 55.6 |
| 20.4 | 0.001 | 0.000 | 0.000 | 0.014 | 0.000 | 0.000 | 289 | 16.1 |

The peaks at 1.5 keV are below. A peak's place in LAK is the energy that has the same share of the electrons above it.

| Phase | Binding energy (eV) | In LAK (eV) | Height (b/eV per atom) | Made of |
| --- | --- | --- | --- | --- |
| EuCl2 | 0.1 ± <0.1 | 0.1 | 8490 | Eu f 100% |
| EuCl2 | 3.5 ± <0.1 | 3.5 | 640 | Cl p 86% |
| EuCl2 | 16.0 ± 0.1 | 16.1 | 1770 | Cl s 82%, Eu p 18% |
| EuCl2 | 17.2 ± 0.4 | 16.8 | 1610 | Eu p 94% |
| EuCl2 | 19.8 ± 0.1 | 19.7 | 2390 | Eu p 99% |

### MnCl2, a competing phase

In r²SCAN+U, on a 9×9×5 mesh, the highest filled level is at 2.0106 eV. The settings and the last cycles are below, and then, as a sample of VASP's projections, those of the highest filled band of spin up at the first k-point. The atoms are 2 Cl, 1 Mn, in that order.

```
ENCUT = 500
ISMEAR = 0
SIGMA = 0.03
ISPIN = 2
LDAU = True
LDAUL = -1 2
LDAUU = 0.0 3.0
METAGGA = R2SCAN
LORBIT = 1
RWIGS = 1.1 1.39

       N       E                     dE             d eps       ncg     rms          rms(c)
DAV:  18    -0.325610176142E+02    0.35668E-05   -0.89838E-07  7416   0.235E-02    0.296E-03
DAV:  19    -0.325610198901E+02   -0.22759E-05   -0.76600E-07  7184   0.252E-02
   1 F= -.32561020E+02 E0= -.32561020E+02  d E =-.105619E-45  mag=     5.0000

band    17 # energy    1.93884134 # occ.  1.00000000
ion      s     py     pz     px    dxy    dyz    dz2    dxz  x2-y2  fy3x2   fxyz   fyz2    fz3   fxz2   fzx2    fx3    tot
    1  0.000  0.002  0.000  0.226  0.000  0.000  0.000  0.000  0.000  0.000  0.000  0.000  0.000  0.000  0.000  0.000  0.228
    2  0.000  0.002  0.000  0.226  0.000  0.000  0.000  0.000  0.000  0.000  0.000  0.000  0.000  0.000  0.000  0.000  0.228
    3  0.000  0.000  0.000  0.000  0.231  0.001  0.000  0.125  0.002  0.000  0.000  0.000  0.000  0.000  0.000  0.000  0.359
tot    0.000  0.003  0.000  0.451  0.232  0.001  0.000  0.126  0.002  0.000  0.000  0.000  0.000  0.000  0.000  0.000  0.815
```

In LAK+U, on a 9×9×5 mesh, the highest filled level is at 1.9791 eV. The settings and the last cycles are below, and then, as a sample of VASP's projections, those of the highest filled band of spin up at the first k-point. The atoms are 2 Cl, 1 Mn, in that order.

```
ENCUT = 500
ISMEAR = 0
SIGMA = 0.03
ISPIN = 2
LDAU = True
LDAUL = -1 2
LDAUU = 0.0 3.0
METAGGA = LAK
LORBIT = 1
RWIGS = 1.1 1.39

       N       E                     dE             d eps       ncg     rms          rms(c)
DAV:  17    -0.386531336521E+01   -0.15336E-04   -0.84967E-06 14160   0.996E-02    0.958E-03
DAV:  18    -0.386531201518E+01    0.13500E-05   -0.19132E-06  7752   0.159E-02
   1 F= -.38653120E+01 E0= -.38653120E+01  d E =-.635633E-14  mag=     5.0000

band    17 # energy    1.90778054 # occ.  1.00000000
ion      s     py     pz     px    dxy    dyz    dz2    dxz  x2-y2  fy3x2   fxyz   fyz2    fz3   fxz2   fzx2    fx3    tot
    1  0.000  0.003  0.000  0.221  0.000  0.000  0.000  0.000  0.000  0.000  0.000  0.000  0.000  0.000  0.000  0.000  0.225
    2  0.000  0.003  0.000  0.221  0.000  0.000  0.000  0.000  0.000  0.000  0.000  0.000  0.000  0.000  0.000  0.000  0.225
    3  0.000  0.000  0.000  0.000  0.233  0.002  0.000  0.128  0.003  0.000  0.000  0.000  0.000  0.000  0.000  0.000  0.365
tot    0.000  0.006  0.000  0.443  0.233  0.002  0.000  0.129  0.003  0.000  0.000  0.000  0.000  0.000  0.000  0.000  0.815
```

The filled states of r²SCAN+U, per eV and atom, summed from VASP's projections with a Gaussian of standard deviation 0.15 eV, and the two spectra in barns per eV and atom, are below. Rows with next to no filled states are left out.

| Binding energy (eV) | Cl s | Cl p | Cl d | Mn s | Mn p | Mn d | Mn f | At 1.5 keV | At 6 keV |
| --- | --- | --- | --- | --- | --- | --- | --- | --- | --- |
| -0.4 | 0.000 | 0.001 | 0.000 | 0.000 | 0.000 | 0.001 | 0.000 | 14.6 | 0.124 |
| -0.2 | 0.000 | 0.023 | 0.000 | 0.000 | 0.000 | 0.018 | 0.000 | 62.3 | 0.528 |
| 0.0 | 0.000 | 0.186 | 0.001 | 0.000 | 0.000 | 0.145 | 0.000 | 160 | 1.36 |
| 0.2 | 0.002 | 0.437 | 0.002 | 0.000 | 0.001 | 0.358 | 0.001 | 256 | 2.18 |
| 0.4 | 0.003 | 0.411 | 0.002 | 0.000 | 0.001 | 0.370 | 0.001 | 270 | 2.31 |
| 0.6 | 0.003 | 0.241 | 0.001 | 0.000 | 0.001 | 0.246 | 0.001 | 199 | 1.72 |
| 0.8 | 0.002 | 0.088 | 0.000 | 0.000 | 0.001 | 0.092 | 0.001 | 116 | 1.04 |
| 1.0 | 0.001 | 0.061 | 0.000 | 0.000 | 0.001 | 0.017 | 0.001 | 90.7 | 0.886 |
| 1.2 | 0.001 | 0.185 | 0.000 | 0.000 | 0.005 | 0.017 | 0.003 | 150 | 1.53 |
| 1.4 | 0.002 | 0.452 | 0.001 | 0.000 | 0.014 | 0.067 | 0.006 | 276 | 2.81 |
| 1.6 | 0.003 | 0.722 | 0.001 | 0.001 | 0.024 | 0.161 | 0.008 | 420 | 4.21 |
| 1.8 | 0.004 | 0.849 | 0.002 | 0.002 | 0.029 | 0.296 | 0.007 | 540 | 5.33 |
| 2.0 | 0.005 | 0.940 | 0.002 | 0.003 | 0.034 | 0.423 | 0.006 | 625 | 6.11 |
| 2.2 | 0.006 | 0.999 | 0.003 | 0.008 | 0.040 | 0.504 | 0.006 | 660 | 6.42 |
| 2.4 | 0.006 | 0.808 | 0.004 | 0.018 | 0.035 | 0.674 | 0.005 | 627 | 6.01 |
| 2.6 | 0.006 | 0.560 | 0.003 | 0.018 | 0.029 | 0.798 | 0.003 | 531 | 4.93 |
| 2.8 | 0.003 | 0.377 | 0.002 | 0.007 | 0.023 | 0.517 | 0.002 | 412 | 3.72 |
| 3.0 | 0.002 | 0.301 | 0.003 | 0.006 | 0.018 | 0.410 | 0.002 | 330 | 3.01 |
| 3.2 | 0.004 | 0.293 | 0.003 | 0.009 | 0.018 | 0.373 | 0.002 | 313 | 3.08 |
| 3.4 | 0.009 | 0.364 | 0.002 | 0.011 | 0.024 | 0.321 | 0.001 | 355 | 3.9 |
| 3.6 | 0.015 | 0.567 | 0.003 | 0.025 | 0.035 | 0.372 | 0.002 | 423 | 5.05 |
| 3.8 | 0.016 | 0.591 | 0.003 | 0.044 | 0.027 | 0.348 | 0.001 | 465 | 5.76 |
| 4.0 | 0.012 | 0.525 | 0.004 | 0.047 | 0.015 | 0.467 | 0.001 | 470 | 5.76 |
| 4.2 | 0.010 | 0.515 | 0.005 | 0.042 | 0.016 | 0.581 | 0.001 | 435 | 5.21 |
| 4.4 | 0.007 | 0.379 | 0.003 | 0.034 | 0.013 | 0.387 | 0.000 | 345 | 4.22 |
| 4.6 | 0.005 | 0.232 | 0.002 | 0.033 | 0.006 | 0.188 | 0.000 | 230 | 3.05 |
| 4.8 | 0.003 | 0.128 | 0.001 | 0.026 | 0.002 | 0.079 | 0.000 | 131 | 1.94 |
| 5.0 | 0.001 | 0.052 | 0.000 | 0.012 | 0.000 | 0.027 | 0.000 | 62.1 | 1.01 |
| 5.2 | 0.000 | 0.011 | 0.000 | 0.003 | 0.000 | 0.005 | 0.000 | 22.8 | 0.39 |
| 5.4 | 0.000 | 0.001 | 0.000 | 0.000 | 0.000 | 0.000 | 0.000 | 5.89 | 0.104 |
| 14.0 | 0.003 | 0.000 | 0.000 | 0.000 | 0.000 | 0.000 | 0.000 | 107 | 3.85 |
| 14.2 | 0.091 | 0.000 | 0.000 | 0.000 | 0.001 | 0.001 | 0.000 | 448 | 16.1 |
| 14.4 | 0.708 | 0.001 | 0.000 | 0.001 | 0.006 | 0.010 | 0.001 | 1110 | 39.8 |
| 14.6 | 1.581 | 0.004 | 0.000 | 0.003 | 0.017 | 0.021 | 0.003 | 1680 | 60.2 |
| 14.8 | 1.324 | 0.004 | 0.000 | 0.007 | 0.017 | 0.014 | 0.003 | 1630 | 58.4 |
| 15.0 | 0.642 | 0.003 | 0.000 | 0.010 | 0.008 | 0.003 | 0.001 | 1110 | 40 |
| 15.2 | 0.347 | 0.002 | 0.000 | 0.011 | 0.003 | 0.001 | 0.000 | 613 | 22.1 |
| 15.4 | 0.157 | 0.001 | 0.000 | 0.006 | 0.001 | 0.000 | 0.000 | 293 | 10.6 |
| 15.6 | 0.034 | 0.000 | 0.000 | 0.002 | 0.000 | 0.000 | 0.000 | 112 | 4.06 |
| 15.8 | 0.002 | 0.000 | 0.000 | 0.000 | 0.000 | 0.000 | 0.000 | 30.2 | 1.09 |

The peaks at 1.5 keV are below. A peak's place in LAK is the energy that has the same share of the electrons above it.

| Phase | Binding energy (eV) | In LAK (eV) | Height (b/eV per atom) | Made of |
| --- | --- | --- | --- | --- |
| MnCl2 | 0.3 ± <0.1 | 0.3 | 276 | Cl p 67%, Mn d 32% |
| MnCl2 | 2.2 ± <0.1 | 2.2 | 660 | Cl p 72%, Mn d 23% |
| MnCl2 | 3.9 ± 0.1 | 3.8 | 472 | Cl p 61%, Mn d 26% |
| MnCl2 | 14.7 ± 0.2 | 14.9 | 1740 | Cl s 99% |

### CoCl2, a competing phase

In r²SCAN+U, on a 9×9×5 mesh, the highest filled level is at 2.0554 eV. The settings and the last cycles are below, and then, as a sample of VASP's projections, those of the highest filled band of spin up at the first k-point. The atoms are 2 Cl, 1 Co, in that order.

```
ENCUT = 500
ISMEAR = 0
SIGMA = 0.03
ISPIN = 2
LDAU = True
LDAUL = -1 2
LDAUU = 0.0 3.0
METAGGA = R2SCAN
LORBIT = 1
RWIGS = 1.1 1.26

       N       E                     dE             d eps       ncg     rms          rms(c)
DAV:  20    -0.284058651937E+02   -0.94553E-05   -0.12714E-05  4424   0.111E-01    0.423E-03
DAV:  21    -0.284058661304E+02   -0.93672E-06   -0.13019E-06  3136   0.264E-02
   1 F= -.28405866E+02 E0= -.28405866E+02  d E =-.184561E-56  mag=     3.0000

band    17 # energy    1.97188372 # occ.  1.00000000
ion      s     py     pz     px    dxy    dyz    dz2    dxz  x2-y2  fy3x2   fxyz   fyz2    fz3   fxz2   fzx2    fx3    tot
    1  0.000  0.065  0.000  0.208  0.000  0.000  0.000  0.000  0.000  0.000  0.000  0.000  0.000  0.000  0.000  0.000  0.273
    2  0.000  0.065  0.000  0.208  0.000  0.000  0.000  0.000  0.000  0.000  0.000  0.000  0.000  0.000  0.000  0.000  0.273
    3 -0.000  0.000  0.000  0.000  0.136  0.015  0.000  0.047  0.042  0.000  0.000  0.000  0.000  0.000  0.000  0.000  0.240
tot   -0.000  0.129  0.000  0.415  0.136  0.015  0.000  0.047  0.042  0.000  0.000  0.000  0.000  0.000  0.000  0.000  0.785
```

In LAK+U, on a 9×9×5 mesh, the highest filled level is at 2.0479 eV. The settings and the last cycles are below, and then, as a sample of VASP's projections, those of the highest filled band of spin up at the first k-point. The atoms are 2 Cl, 1 Co, in that order.

```
ENCUT = 500
ISMEAR = 0
SIGMA = 0.03
ISPIN = 2
LDAU = True
LDAUL = -1 2
LDAUU = 0.0 3.0
METAGGA = LAK
LORBIT = 1
RWIGS = 1.1 1.26

       N       E                     dE             d eps       ncg     rms          rms(c)
DAV:  21     0.350280758447E+01   -0.13106E-04   -0.45825E-06  4576   0.745E-02    0.274E-03
DAV:  22     0.350280852881E+01    0.94434E-06   -0.80379E-07  3104   0.346E-02
   1 F= 0.35028085E+01 E0= 0.35028085E+01  d E =-.251520E-45  mag=     3.0000

band    17 # energy    1.96455823 # occ.  1.00000000
ion      s     py     pz     px    dxy    dyz    dz2    dxz  x2-y2  fy3x2   fxyz   fyz2    fz3   fxz2   fzx2    fx3    tot
    1  0.000  0.201  0.000  0.069  0.000  0.000  0.000  0.000  0.000  0.000  0.000  0.000  0.000  0.000  0.000  0.000  0.270
    2  0.000  0.201  0.000  0.069  0.000  0.000  0.000  0.000  0.000  0.000  0.000  0.000  0.000  0.000  0.000  0.000  0.270
    3  0.000  0.000  0.000  0.000  0.046  0.049  0.000  0.017  0.133  0.000  0.000  0.000  0.000  0.000  0.000  0.000  0.244
tot    0.000  0.402  0.000  0.139  0.046  0.049  0.000  0.017  0.133  0.000  0.000  0.000  0.000  0.000  0.000  0.000  0.785
```

The filled states of r²SCAN+U, per eV and atom, summed from VASP's projections with a Gaussian of standard deviation 0.15 eV, and the two spectra in barns per eV and atom, are below. Rows with next to no filled states are left out.

| Binding energy (eV) | Cl s | Cl p | Cl d | Co s | Co p | Co d | At 1.5 keV | At 6 keV |
| --- | --- | --- | --- | --- | --- | --- | --- | --- |
| -0.4 | 0.000 | 0.001 | 0.000 | 0.000 | 0.000 | 0.000 | 20.9 | 0.165 |
| -0.2 | 0.000 | 0.029 | 0.000 | 0.000 | 0.000 | 0.015 | 97.7 | 0.753 |
| 0.0 | 0.000 | 0.216 | 0.000 | 0.000 | 0.000 | 0.150 | 286 | 2.15 |
| 0.2 | 0.001 | 0.613 | 0.001 | 0.000 | 0.004 | 0.598 | 532 | 3.93 |
| 0.4 | 0.003 | 0.708 | 0.002 | 0.001 | 0.007 | 0.834 | 665 | 4.88 |
| 0.6 | 0.004 | 0.497 | 0.003 | 0.004 | 0.007 | 0.684 | 621 | 4.6 |
| 0.8 | 0.004 | 0.393 | 0.003 | 0.005 | 0.007 | 0.539 | 493 | 3.81 |
| 1.0 | 0.003 | 0.335 | 0.002 | 0.002 | 0.008 | 0.233 | 379 | 3.18 |
| 1.2 | 0.002 | 0.403 | 0.001 | 0.001 | 0.012 | 0.127 | 342 | 3.13 |
| 1.4 | 0.004 | 0.514 | 0.001 | 0.001 | 0.016 | 0.178 | 382 | 3.57 |
| 1.6 | 0.005 | 0.549 | 0.002 | 0.001 | 0.018 | 0.254 | 455 | 4.19 |
| 1.8 | 0.005 | 0.622 | 0.002 | 0.002 | 0.023 | 0.352 | 542 | 4.92 |
| 2.0 | 0.005 | 0.749 | 0.004 | 0.004 | 0.030 | 0.430 | 624 | 5.62 |
| 2.2 | 0.004 | 0.794 | 0.004 | 0.007 | 0.032 | 0.493 | 663 | 5.93 |
| 2.4 | 0.004 | 0.668 | 0.004 | 0.011 | 0.029 | 0.507 | 641 | 5.64 |
| 2.6 | 0.004 | 0.493 | 0.004 | 0.011 | 0.027 | 0.557 | 577 | 4.94 |
| 2.8 | 0.004 | 0.366 | 0.003 | 0.010 | 0.022 | 0.578 | 479 | 4.06 |
| 3.0 | 0.004 | 0.216 | 0.002 | 0.009 | 0.012 | 0.329 | 370 | 3.32 |
| 3.2 | 0.006 | 0.236 | 0.002 | 0.014 | 0.013 | 0.227 | 306 | 3.16 |
| 3.4 | 0.009 | 0.281 | 0.002 | 0.016 | 0.017 | 0.196 | 302 | 3.53 |
| 3.6 | 0.013 | 0.345 | 0.002 | 0.017 | 0.023 | 0.156 | 332 | 4.17 |
| 3.8 | 0.016 | 0.413 | 0.003 | 0.028 | 0.025 | 0.206 | 374 | 4.79 |
| 4.0 | 0.015 | 0.350 | 0.003 | 0.037 | 0.015 | 0.306 | 410 | 5.07 |
| 4.2 | 0.011 | 0.260 | 0.003 | 0.037 | 0.007 | 0.442 | 451 | 5.14 |
| 4.4 | 0.012 | 0.282 | 0.003 | 0.040 | 0.006 | 0.578 | 517 | 5.33 |
| 4.6 | 0.011 | 0.315 | 0.005 | 0.037 | 0.006 | 0.748 | 587 | 5.44 |
| 4.8 | 0.007 | 0.339 | 0.006 | 0.029 | 0.006 | 0.959 | 576 | 4.91 |
| 5.0 | 0.004 | 0.225 | 0.004 | 0.020 | 0.003 | 0.610 | 418 | 3.45 |
| 5.2 | 0.001 | 0.059 | 0.001 | 0.007 | 0.001 | 0.131 | 201 | 1.68 |
| 5.4 | 0.000 | 0.005 | 0.000 | 0.001 | 0.000 | 0.011 | 61 | 0.532 |
| 5.6 | 0.000 | 0.000 | 0.000 | 0.000 | 0.000 | 0.000 | 11.5 | 0.105 |
| 13.8 | 0.013 | 0.000 | 0.000 | 0.000 | 0.000 | 0.000 | 171 | 6.1 |
| 14.0 | 0.218 | 0.000 | 0.000 | 0.000 | 0.002 | 0.003 | 562 | 20.1 |
| 14.2 | 0.869 | 0.002 | 0.000 | 0.001 | 0.007 | 0.012 | 1150 | 41.1 |
| 14.4 | 1.361 | 0.003 | 0.000 | 0.003 | 0.014 | 0.019 | 1530 | 54.7 |
| 14.6 | 1.073 | 0.004 | 0.000 | 0.005 | 0.013 | 0.012 | 1400 | 50.1 |
| 14.8 | 0.552 | 0.003 | 0.000 | 0.008 | 0.007 | 0.003 | 968 | 34.7 |
| 15.0 | 0.347 | 0.002 | 0.000 | 0.009 | 0.003 | 0.001 | 603 | 21.7 |
| 15.2 | 0.252 | 0.002 | 0.000 | 0.009 | 0.002 | 0.000 | 380 | 13.7 |
| 15.4 | 0.138 | 0.001 | 0.000 | 0.006 | 0.001 | 0.000 | 219 | 7.96 |
| 15.6 | 0.038 | 0.000 | 0.000 | 0.002 | 0.000 | 0.000 | 98.1 | 3.56 |
| 15.8 | 0.004 | 0.000 | 0.000 | 0.000 | 0.000 | 0.000 | 30.1 | 1.09 |

The peaks at 1.5 keV are below. A peak's place in LAK is the energy that has the same share of the electrons above it.

| Phase | Binding energy (eV) | In LAK (eV) | Height (b/eV per atom) | Made of |
| --- | --- | --- | --- | --- |
| CoCl2 | 0.4 ± 0.1 | 0.3 | 665 | Co d 53%, Cl p 46% |
| CoCl2 | 2.2 ± <0.1 | 2.2 | 663 | Cl p 57%, Co d 37% |
| CoCl2 | 4.7 ± 0.1 | 4.6 | 598 | Co d 66%, Cl p 26% |
| CoCl2 | 14.4 ± 0.2 | 14.6 | 1530 | Cl s 99% |

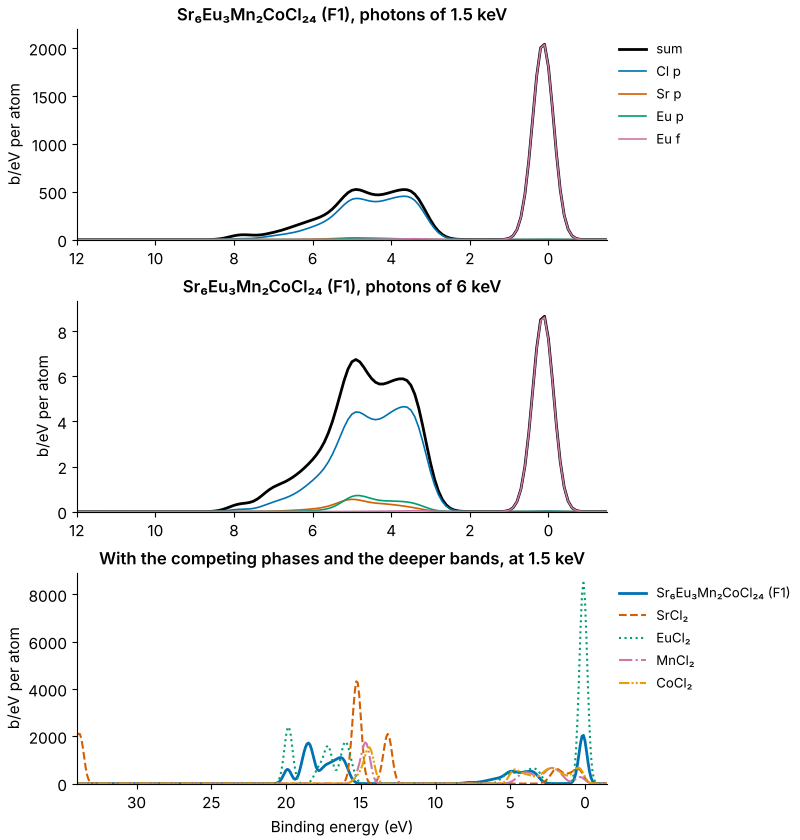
The valence photoemission of Sr6Eu3Mn2CoCl24 (F1) in r²SCAN+U without spin–orbit coupling, by orbital at two photon energies, and beside its competing phases. Each crystal's energies are counted from its own valence top, or Fermi level if it has no gap, and lines are drawn 0.6 eV wide. The first two panels are scaled to the upper band, so a deeper peak may run off them. The polymorph's curves are means of F1-161 and F1-1, weighted by their shares at 300 K.

Each is the whole time from the start to the converged result. Like runs can differ several times over from one machine to another.

```
```

## X-ray absorption at the K edges of Sr6Eu3Mn2CoCl24, polymorph F1

At a K edge an X-ray lifts a 1s electron into the empty states that have p character at the same atom. The edge's place follows the atom's charge, and its shape the neighbours' arrangement, so it is a fingerprint of the site that needs no long-range order. An electron-loss spectrum at small angles has the same shape.

The hole pulls those states down, so it is put in. For each absorbing site a supercell is converged in r²SCAN+U at a cutoff of 450 eV, with the atoms held and one electron taken from that atom's 1s shell. With that density held, many more bands are found on a mesh at least as fine, and VASP sums the dipole transitions into the imaginary permittivity ε₂. It prints that multiplied by the factor CH_AMPLIFICATION, and the cross-section is σ = ωε₂V/c, with V the supercell's volume.

A transition's energy is the cost of making the hole, plus the empty level's own energy, which in a metal is counted from the Fermi level. That holds a constant of the absorber's PAW file, so only differences between crystals have meaning. The absorbing atom can have a fuller PAW file than the others, with its hole or without, so one supercell's energy and count of electrons can differ from one absorbing element to the next. The holes are made on sites that are picked to differ in the ground state's core levels and in neighbours, and each stands for the sites that are most like it in both. Quadrupole transitions, spin–orbit coupling, vibrations, multiplets and the hole's lifetime are left out.

Orderings of polymorph F1: F1-161, P1, 36 atoms, standing for orderings with 64% of the polymorph's weight at 300 K; F1-1, P1, 36 atoms, standing for orderings with 22% of the polymorph's weight at 300 K.

Spins in F1-161 are parallel (ferromagnetic), as relaxed, which need not be the lowest order, though one or more runs here ended with 34 μB in the cell, where the relaxation had 33.3; in F1-1 are parallel (ferromagnetic), as relaxed, which need not be the lowest order, though one or more runs here ended with 34 μB in the cell, where the relaxation had 33.2; in EuCl2 are parallel (ferromagnetic), as relaxed, which need not be the lowest order; in MnCl2 are parallel (ferromagnetic), as relaxed, which need not be the lowest order; in CoCl2 are parallel (ferromagnetic), as relaxed, which need not be the lowest order. U − J is 3 eV on Mn (set by half of HSE06's gap in polymorph F3), 3 eV on Co (set by half of HSE06's gap in polymorph F3) and 4.1 eV on Eu (set by HSE06's gap in polymorph F3), in r²SCAN and LAK alike. The orbitals' filling isn't controlled, so a shell that can be filled in several ways need not be in the lowest, or in the same one in every run.

For reference, SrCl2, EuCl2, MnCl2 and CoCl2 are relaxed in r²SCAN+rVV10 with no U and put through the same calculation. They made up the lowest mixture of competing phases at 0 K in the learned potential of the structure search. DFT may favour another mixture, so a sample that split could hold other phases, with other spectra.

### Sr6Eu3Mn2CoCl24, polymorph F1, ordering F1-161

Within 0.02 Å its space group is P1, and its cell of 36 atoms has these vectors in Å, which fix x, y and z: a₁ = (6.8547, -0.0022, 0.0012); a₂ = (3.4227, 7.7910, 0.0072); a₃ = (3.4179, 1.1639, 17.6667). Each atom's number in VASP's tables for this cell (a supercell has its own), its site and its fractional coordinates are:

(This output is printed above, under “Field gradients and hyperfine fields at the nuclei of Sr6Eu3Mn2CoCl24, polymorph F1”.)

(This table is printed above, under “Field gradients and hyperfine fields at the nuclei of Sr6Eu3Mn2CoCl24, polymorph F1”.)

Its holes are made in a supercell of 108 atoms, in which a hole's images lie at least 12.9 Å away. The electron leaves the cell, whose charge a uniform background cancels.

With this electronic permittivity, from r²SCAN for independent particles, the images' energy is 0.427 eV.

(This output is printed above, under “Core-level photoemission of Sr6Eu3Mn2CoCl24, polymorph F1”.)

The K edge of Cl1 gave nothing, since it ran out of time.

The K edge of Cl2 gave nothing, since it ran out of time.

A hole in Cl8's 1s shell, on a 2×2×2 mesh, with a net moment of 102 μB before it. The net moment is held, since making a hole flips no spin. The settings with the hole are below, and then the last cycles without it and with it.

```
ENCUT = 450
LREAL = Auto
NBANDS = 557
ISMEAR = 0
SIGMA = 0.03
ISPIN = 2
LDAU = True
LDAUL = -1 -1 2 2 -1 3
LDAUU = 0.0 0.0 3.0 3.0 0.0 4.1
METAGGA = R2SCAN
ICORELEVEL = 2
CLNT = 1
CLN = 1
CLL = 0
CLZ = 1
NELECT = 978.0
NUPDOWN = 102

       N       E                     dE             d eps       ncg     rms          rms(c)
DAV:  50    -0.145355063385E+04   -0.89573E-04   -0.11353E-03 12585   0.789E-02    0.145E-01
DAV:  51    -0.145355069705E+04   -0.63204E-04   -0.96778E-04 12420   0.740E-02
   1 F= -.14535507E+04 E0= -.14535507E+04  d E =-.448396E-14  mag=   101.9996
the core state eigenenergies are
   1-  1s  -2776.0763  2s   -254.1484  2p   -193.0343

       N       E                     dE             d eps       ncg     rms          rms(c)
DAV:  33    -0.142800935881E+04    0.40964E-03   -0.39218E-03 28710   0.163E-01    0.193E+00
DAV:  34    -0.142800942038E+04   -0.61567E-04   -0.79225E-04 18930   0.118E-01
   1 F= -.14280094E+04 E0= -.14280094E+04  d E =-.173804E-15  mag=   102.0000
```

The transitions use 2160 bands on a 2×2×2 mesh, and are amplified 300000 times. These are VASP's rows round the strongest, with the energy in eV on its own scale and ε₂ along xx, yy and zz, cut of the off-diagonal columns, which aren't used:

```
   2756.651615085455      0.000098165809      0.001156176805      0.000285583211
   2756.680998844238      0.001023988167      0.012684580477      0.003114081630
   2756.710382603022      0.005603283652      0.072872954415      0.018309114001
   2756.739766361805      0.016003742803      0.237426276305      0.062685252440
   2756.769150120589      0.026108390232      0.508294590263      0.143664785332
   2756.798533879372      0.029422630974      0.786259936128      0.231906563640
   2756.827917638155      0.026956975047      0.801792605575      0.237527178273
   2756.857301396939      0.021045360302      0.471691981268      0.139994533042
   2756.886685155722      0.015862456554      0.181108761973      0.057749345595
   2756.916068914506      0.012013441603      0.178317357482      0.060341661163
   2756.945452673289      0.012790768147      0.342456679086      0.113392164562
   2756.974836432072      0.024173862699      0.388598346729      0.130269565512
   2757.004220190855      0.042714237665      0.241269914786      0.085232547927
```

In the strongest row the mean of xx, yy and zz is 0.355, so before any further broadening σ = 2756.8 eV × (0.355/300000) × 2831 Å³/(ħc = 1973.3 eV Å) = 0.469 Mb, as 1 Å² is 100 Mb. The table's scale differs from the bands' by a constant, and on theirs that row is at 5.61 eV.

With the PAW file's arbitrary constant, the hole changes the energy by (-1428.009) − (-1453.551) = 25.541 eV, and the lowest empty level is at 2.823 eV. So on the scale with that constant, which isn't the photon's energy, the transitions begin at 28.364 eV. This site stands for Cl2, Cl8, Cl16, Cl22.

The K edge of Cl13 gave nothing, since it ran out of time.

A hole in Cl14's 1s shell, on a 2×2×2 mesh, with a net moment of 102 μB before it. The net moment is held, since making a hole flips no spin. The settings with the hole are below, and then the last cycles without it and with it.

```
ENCUT = 450
LREAL = Auto
NBANDS = 557
ISMEAR = 0
SIGMA = 0.03
ISPIN = 2
LDAU = True
LDAUL = -1 -1 2 2 -1 3
LDAUU = 0.0 0.0 3.0 3.0 0.0 4.1
METAGGA = R2SCAN
ICORELEVEL = 2
CLNT = 1
CLN = 1
CLL = 0
CLZ = 1
NELECT = 978.0
NUPDOWN = 102

       N       E                     dE             d eps       ncg     rms          rms(c)
DAV:  50    -0.145355360175E+04   -0.78988E-04   -0.11824E-03 12615   0.722E-02    0.196E-01
DAV:  51    -0.145355361485E+04   -0.13100E-04   -0.10036E-03 12525   0.745E-02
   1 F= -.14535536E+04 E0= -.14535536E+04  d E =-.120375E-12  mag=   101.9997
the core state eigenenergies are
   1-  1s  -2774.8793  2s   -252.9601  2p   -191.8453

       N       E                     dE             d eps       ncg     rms          rms(c)
DAV:  24    -0.142914667839E+04    0.14344E-03   -0.37762E-04 17160   0.112E-01    0.146E-01
DAV:  25    -0.142914662749E+04    0.50894E-04   -0.93992E-04 21900   0.933E-02
   1 F= -.14291466E+04 E0= -.14291466E+04  d E =-.152731E-28  mag=   102.0000
```

The transitions use 2160 bands on a 2×2×2 mesh, and are amplified 300000 times. These are VASP's rows round the strongest, with the energy in eV on its own scale and ε₂ along xx, yy and zz, cut of the off-diagonal columns, which aren't used:

```
   2758.976801840353      0.182737915169      0.196316228325      0.130162147213
   2759.006085620438      0.174828129438      0.170111305595      0.145996690602
   2759.035369400523      0.167587959154      0.148975163248      0.150394890570
   2759.064653180607      0.176348635019      0.142912894453      0.148778310360
   2759.093936960692      0.197651823186      0.144263007903      0.161845786086
   2759.123220740777      0.217015959003      0.148926657273      0.199378919466
   2759.152504520861      0.213867110002      0.155611495118      0.235239590053
   2759.181788300946      0.183583703534      0.154535064110      0.250179987537
   2759.211072081031      0.154296914564      0.152703107489      0.249448616728
   2759.240355861116      0.139844781570      0.154073601274      0.222837722357
   2759.269639641200      0.142475212834      0.147564190070      0.189339579377
   2759.298923421285      0.166227799810      0.140259313075      0.185826761173
   2759.328207201370      0.181517073821      0.134186597535      0.202729754092
```

In the strongest row the mean of xx, yy and zz is 0.202, so before any further broadening σ = 2759.2 eV × (0.202/300000) × 2831 Å³/(ħc = 1973.3 eV Å) = 0.266 Mb, as 1 Å² is 100 Mb. The table's scale differs from the bands' by a constant, and on theirs that row is at 7.94 eV.

With the PAW file's arbitrary constant, the hole changes the energy by (-1429.147) − (-1453.554) = 24.407 eV, and the lowest empty level is at 4.330 eV. So on the scale with that constant, which isn't the photon's energy, the transitions begin at 28.737 eV. This site stands for Cl3, Cl9, Cl14, Cl20.

A hole in Cl23's 1s shell, on a 2×2×2 mesh, with a net moment of 102 μB before it. The net moment is held, since making a hole flips no spin. The settings with the hole are below, and then the last cycles without it and with it.

```
ENCUT = 450
LREAL = Auto
NBANDS = 557
ISMEAR = 0
SIGMA = 0.03
ISPIN = 2
LDAU = True
LDAUL = -1 -1 2 2 -1 3
LDAUU = 0.0 0.0 3.0 3.0 0.0 4.1
METAGGA = R2SCAN
ICORELEVEL = 2
CLNT = 1
CLN = 1
CLL = 0
CLZ = 1
NELECT = 978.0
NUPDOWN = 102

       N       E                     dE             d eps       ncg     rms          rms(c)
DAV:  50    -0.145355440639E+04   -0.11865E-03   -0.10716E-03 12690   0.821E-02    0.106E-01
DAV:  51    -0.145355450158E+04   -0.95188E-04   -0.92654E-04 12765   0.834E-02
   1 F= -.14535545E+04 E0= -.14535545E+04  d E =-.134717E-13  mag=   102.0000
the core state eigenenergies are
   1-  1s  -2775.1257  2s   -253.2043  2p   -192.0896

       N       E                     dE             d eps       ncg     rms          rms(c)
DAV:  54    -0.142883297541E+04   -0.64129E-03   -0.51631E-03 31050   0.261E-01    0.136E+00
DAV:  55    -0.142883304892E+04   -0.73507E-04   -0.62782E-04 17085   0.958E-02
   1 F= -.14288330E+04 E0= -.14288330E+04  d E =-.226804E-25  mag=   102.0000
```

The transitions use 2160 bands on a 2×2×2 mesh, and are amplified 300000 times. These are VASP's rows round the strongest, with the energy in eV on its own scale and ε₂ along xx, yy and zz, cut of the off-diagonal columns, which aren't used:

```
   2759.106872671639      0.265205346514      0.242541733331      0.268856293994
   2759.136154760253      0.249325676101      0.262319588643      0.221521999591
   2759.165436848866      0.243585820604      0.284503939340      0.177851665685
   2759.194718937480      0.268920419254      0.324571426526      0.166195546542
   2759.224001026093      0.311824473286      0.360440397195      0.183947193544
   2759.253283114707      0.337671080766      0.384061393990      0.205360100196
   2759.282565203320      0.328636876446      0.398575627587      0.221927071517
   2759.311847291934      0.307688287031      0.380029335108      0.227224810584
   2759.341129380547      0.290197466168      0.343959796616      0.221995474121
   2759.370411469161      0.260233678717      0.304664154238      0.213799982055
   2759.399693557774      0.222466352007      0.258833940612      0.203031304536
   2759.428975646388      0.215312270185      0.243579090765      0.204162340351
   2759.458257735002      0.242079298174      0.265366120289      0.220143415644
```

In the strongest row the mean of xx, yy and zz is 0.316, so before any further broadening σ = 2759.3 eV × (0.316/300000) × 2831 Å³/(ħc = 1973.3 eV Å) = 0.417 Mb, as 1 Å² is 100 Mb. The table's scale differs from the bands' by a constant, and on theirs that row is at 8.07 eV.

With the PAW file's arbitrary constant, the hole changes the energy by (-1428.833) − (-1453.555) = 24.721 eV, and the lowest empty level is at 4.329 eV. So on the scale with that constant, which isn't the photon's energy, the transitions begin at 29.051 eV. This site stands for Cl1, Cl4, Cl6, Cl10, Cl12, Cl13, Cl17, Cl19, Cl23.

A hole in Cl24's 1s shell, on a 2×2×2 mesh, with a net moment of 102 μB before it. The net moment is held, since making a hole flips no spin. The settings with the hole are below, and then the last cycles without it and with it.

```
ENCUT = 450
LREAL = Auto
NBANDS = 557
ISMEAR = 0
SIGMA = 0.03
ISPIN = 2
LDAU = True
LDAUL = -1 -1 2 2 -1 3
LDAUU = 0.0 0.0 3.0 3.0 0.0 4.1
METAGGA = R2SCAN
ICORELEVEL = 2
CLNT = 1
CLN = 1
CLL = 0
CLZ = 1
NELECT = 978.0
NUPDOWN = 102

       N       E                     dE             d eps       ncg     rms          rms(c)
DAV:  50    -0.145355320879E+04   -0.61730E-04   -0.11448E-03 12600   0.757E-02    0.198E-01
DAV:  51    -0.145355325897E+04   -0.50172E-04   -0.10009E-03 12405   0.715E-02
   1 F= -.14535533E+04 E0= -.14535533E+04  d E =-.138030E-15  mag=   102.0000
the core state eigenenergies are
   1-  1s  -2775.6399  2s   -253.7332  2p   -192.6173

       N       E                     dE             d eps       ncg     rms          rms(c)
DAV:  53    -0.142836426812E+04   -0.10975E-04   -0.16674E-03 22020   0.114E-01    0.111E+00
DAV:  54    -0.142836436024E+04   -0.92113E-04   -0.28170E-04 15090   0.979E-02
   1 F= -.14283644E+04 E0= -.14283644E+04  d E =-.855522E-18  mag=   102.0000
```

The transitions use 2160 bands on a 2×2×2 mesh, and are amplified 300000 times. These are VASP's rows round the strongest, with the energy in eV on its own scale and ε₂ along xx, yy and zz, cut of the off-diagonal columns, which aren't used:

```
   2759.110230312082      0.137614560545      0.329231644437      0.104377816751
   2759.139521840139      0.175487050888      0.321628960414      0.103296199477
   2759.168813368197      0.245908155730      0.303695461672      0.122284571407
   2759.198104896254      0.293615707590      0.290676262770      0.156472475420
   2759.227396424312      0.311788169175      0.303288383155      0.184524252007
   2759.256687952369      0.341881520055      0.336140286219      0.199025311432
   2759.285979480426      0.365818122020      0.361912986887      0.209544030543
   2759.315271008484      0.347369467513      0.356329999612      0.221048294860
   2759.344562536541      0.311676078390      0.329238641274      0.227788216919
   2759.373854064599      0.310873513111      0.311661183470      0.229201875996
   2759.403145592656      0.336215109072      0.313510029397      0.229680032569
   2759.432437120713      0.326858805741      0.306261594584      0.229869964786
   2759.461728648771      0.268222022383      0.281142423823      0.222767676843
```

In the strongest row the mean of xx, yy and zz is 0.312, so before any further broadening σ = 2759.3 eV × (0.312/300000) × 2831 Å³/(ħc = 1973.3 eV Å) = 0.412 Mb, as 1 Å² is 100 Mb. The table's scale differs from the bands' by a constant, and on theirs that row is at 8.07 eV.

With the PAW file's arbitrary constant, the hole changes the energy by (-1428.364) − (-1453.553) = 25.189 eV, and the lowest empty level is at 4.081 eV. So on the scale with that constant, which isn't the photon's energy, the transitions begin at 29.270 eV. This site stands for Cl5, Cl7, Cl11, Cl15, Cl18, Cl21, Cl24.

A hole in Mn1's 1s shell, on a 2×2×2 mesh, with a net moment of 102 μB before it. The atom's own moment goes from 4.53 to 4.15 μB. The net moment is held, since making a hole flips no spin. The hole pulls an empty level down to the valence top or below it, and the gap, which is negative if an empty level of one spin lies under a filled one of the other, goes from 0.55 to -2.89 eV. Electrons flow into that level, and the charge may spread. The settings with the hole are below, and then the last cycles without it and with it.

```
ENCUT = 450
LREAL = Auto
NBANDS = 557
ISMEAR = 0
SIGMA = 0.1
ISPIN = 2
LDAU = True
LDAUL = -1 2 2 2 -1 3
LDAUU = 0.0 3.0 3.0 3.0 0.0 4.1
METAGGA = R2SCAN
ICORELEVEL = 2
CLNT = 2
CLN = 1
CLL = 0
CLZ = 1
NELECT = 978.0
NUPDOWN = 102

       N       E                     dE             d eps       ncg     rms          rms(c)
DAV:  49    -0.145355316936E+04   -0.12953E-03   -0.12059E-03 12645   0.838E-02    0.130E-01
DAV:  50    -0.145355326923E+04   -0.99871E-04   -0.10429E-03 12630   0.799E-02
   1 F= -.14535533E+04 E0= -.14535532E+04  d E =-.513968E-04  mag=   101.9995
the core state eigenenergies are
  73-  1s  -6472.4933  2s   -750.9908  2p   -638.1391

       N       E                     dE             d eps       ncg     rms          rms(c)
DAV:  37    -0.169082267701E+04    0.17255E-03   -0.86413E-04 19365   0.115E-01    0.244E+00
DAV:  38    -0.169082276727E+04   -0.90260E-04   -0.27257E-04 15720   0.914E-02
   1 F= -.16908228E+04 E0= -.16908054E+04  d E =-.348124E-01  mag=   102.0000
```

The transitions use 2160 bands on a 2×2×2 mesh, and are amplified 2e+06 times. These are VASP's rows round the strongest, with the energy in eV on its own scale and ε₂ along xx, yy and zz, cut of the off-diagonal columns, which aren't used:

```
   6431.750247694815      0.106617958074      0.122434949913      0.180337493986
   6431.777340455538      0.109876055297      0.146949944280      0.197319810688
   6431.804433216262      0.125184488204      0.171143242697      0.206523073766
   6431.831525976984      0.148929502585      0.186401603083      0.211152469559
   6431.858618737708      0.165569736200      0.202374008470      0.218570940463
   6431.885711498431      0.164662089204      0.218682452740      0.237012183641
   6431.912804259155      0.152054596710      0.219596307407      0.255375815919
   6431.939897019877      0.140891538754      0.201150917619      0.255204262489
   6431.966989780601      0.137997241285      0.180144243665      0.244478307245
   6431.994082541324      0.142229530290      0.168025854747      0.237752369776
   6432.021175302048      0.145224333759      0.166271743870      0.223953272735
   6432.048268062770      0.145385008872      0.174252351585      0.199048895224
   6432.075360823494      0.148602174845      0.184246879311      0.182144493905
```

In the strongest row the mean of xx, yy and zz is 0.209, so before any further broadening σ = 6431.9 eV × (0.209/2e+06) × 2831 Å³/(ħc = 1973.3 eV Å) = 0.0964 Mb, as 1 Å² is 100 Mb. The table's scale differs from the bands' by a constant, and on theirs that row is at 9.08 eV.

With the PAW file's arbitrary constant, the hole changes the energy by (-1690.805) − (-1453.553) = -237.252 eV, and the lowest empty level is at 0.863 eV. So on the scale with that constant, which isn't the photon's energy, the transitions begin at -236.389 eV. This site stands for Mn1, Mn2.

A hole in Co1's 1s shell, on a 2×2×2 mesh, with a net moment of 102 μB before it. The atom's own moment goes from 2.66 to 1.74 μB. The net moment is held, since making a hole flips no spin. The hole pulls an empty level down to the valence top or below it, and the gap, which is negative if an empty level of one spin lies under a filled one of the other, goes from 0.55 to -3.04 eV. Electrons flow into that level, and the charge may spread. The settings with the hole are below, and then the last cycles without it and with it.

```
ENCUT = 450
LREAL = Auto
NBANDS = 557
ISMEAR = 0
SIGMA = 0.1
ISPIN = 2
LDAU = True
LDAUL = -1 2 2 2 -1 3
LDAUU = 0.0 3.0 3.0 3.0 0.0 4.1
METAGGA = R2SCAN
ICORELEVEL = 2
CLNT = 3
CLN = 1
CLL = 0
CLZ = 1
NELECT = 978.0
NUPDOWN = 102

       N       E                     dE             d eps       ncg     rms          rms(c)
DAV:  49    -0.145355316958E+04   -0.12901E-03   -0.12057E-03 12645   0.841E-02    0.130E-01
DAV:  50    -0.145355326982E+04   -0.10023E-03   -0.10537E-03 12720   0.798E-02
   1 F= -.14535533E+04 E0= -.14535532E+04  d E =-.513953E-04  mag=   101.9994
the core state eigenenergies are
  79-  1s  -7640.7436  2s   -908.1599  2p   -780.1403

       N       E                     dE             d eps       ncg     rms          rms(c)
DAV:  29    -0.179765042150E+04    0.24179E-03   -0.34364E-04 16020   0.367E-01    0.193E-01
DAV:  30    -0.179765032913E+04    0.92375E-04   -0.94074E-04 20730   0.309E-01
   1 F= -.17976503E+04 E0= -.17976059E+04  d E =-.889151E-01  mag=   102.0000
```

The transitions use 2160 bands on a 2×2×2 mesh, and are amplified 2e+06 times. These are VASP's rows round the strongest, with the energy in eV on its own scale and ε₂ along xx, yy and zz, cut of the off-diagonal columns, which aren't used:

```
   7596.265666379284      0.076051338708      0.141749240204      0.081484330175
   7596.292647667235      0.066651824887      0.116696985193      0.077085587371
   7596.319628955186      0.066239062474      0.101717557907      0.096448946728
   7596.346610243137      0.075872075105      0.120176721452      0.121602558151
   7596.373591531087      0.091793533461      0.154049349443      0.129989815647
   7596.400572819038      0.107507897625      0.173215892042      0.125652410233
   7596.427554106989      0.115149650550      0.167907846546      0.125057519308
   7596.454535394940      0.115164321797      0.141115603487      0.130136603362
   7596.481516682890      0.116056790704      0.108134414694      0.135882021102
   7596.508497970841      0.118300898530      0.084621632150      0.132962429488
   7596.535479258791      0.114440441287      0.077980643023      0.117516189499
   7596.562460546743      0.098720875739      0.095658127584      0.110161032931
   7596.589441834693      0.072977001020      0.120775390105      0.121692961902
```

In the strongest row the mean of xx, yy and zz is 0.136, so before any further broadening σ = 7596.4 eV × (0.136/2e+06) × 2831 Å³/(ħc = 1973.3 eV Å) = 0.0741 Mb, as 1 Å² is 100 Mb. The table's scale differs from the bands' by a constant, and on theirs that row is at 11.23 eV.

With the PAW file's arbitrary constant, the hole changes the energy by (-1797.606) − (-1453.553) = -344.053 eV, and the lowest empty level is at 0.424 eV. So on the scale with that constant, which isn't the photon's energy, the transitions begin at -343.629 eV. This site stands for Co1.

The K edge of Sr3 gave nothing, since the electrons hadn't settled when time ran out.

The K edge of Sr4 gave nothing, since it ran out of time.

### Sr6Eu3Mn2CoCl24, polymorph F1, ordering F1-1

Within 0.02 Å its space group is P1, and its cell of 36 atoms has these vectors in Å, which fix x, y and z: a₁ = (6.8436, 0.0000, 0.0000); a₂ = (3.3437, 7.7844, 0.0000); a₃ = (3.3618, 1.2147, 17.6681). Each atom's number in VASP's tables for this cell (a supercell has its own), its site and its fractional coordinates are:

(This output is printed above, under “Field gradients and hyperfine fields at the nuclei of Sr6Eu3Mn2CoCl24, polymorph F1”.)

(This table is printed above, under “Field gradients and hyperfine fields at the nuclei of Sr6Eu3Mn2CoCl24, polymorph F1”.)

Its holes are made in a supercell of 108 atoms, in which a hole's images lie at least 12.8 Å away. The electron leaves the cell, whose charge a uniform background cancels.

With this electronic permittivity, from r²SCAN for independent particles, the images' energy is 0.427 eV.

(This output is printed above, under “Core-level photoemission of Sr6Eu3Mn2CoCl24, polymorph F1”.)

A hole in Cl3's 1s shell, on a 2×2×2 mesh, with a net moment of 102 μB before it. The net moment is held, since making a hole flips no spin. The settings with the hole are below, and then the last cycles without it and with it.

```
ENCUT = 450
LREAL = Auto
NBANDS = 557
ISMEAR = 0
SIGMA = 0.03
ISPIN = 2
LDAU = True
LDAUL = -1 -1 2 2 -1 3
LDAUU = 0.0 0.0 3.0 3.0 0.0 4.1
METAGGA = R2SCAN
ICORELEVEL = 2
CLNT = 1
CLN = 1
CLL = 0
CLZ = 1
NELECT = 978.0
NUPDOWN = 102

       N       E                     dE             d eps       ncg     rms          rms(c)
DAV:  51    -0.145362536412E+04    0.72637E-05   -0.11867E-03 13605   0.106E-01    0.304E-01
DAV:  52    -0.145362538280E+04   -0.18686E-04   -0.98030E-04 12240   0.905E-02
   1 F= -.14536254E+04 E0= -.14536254E+04  d E =-.443633E-39  mag=   101.9998
the core state eigenenergies are
   1-  1s  -2775.9606  2s   -254.0334  2p   -192.9192

       N       E                     dE             d eps       ncg     rms          rms(c)
DAV:  53    -0.142820481677E+04    0.14857E-03   -0.21807E-03 20430   0.124E-01    0.771E-01
DAV:  54    -0.142820481865E+04   -0.18804E-05   -0.28994E-04 15255   0.804E-02
   1 F= -.14282048E+04 E0= -.14282048E+04  d E =-.897441E-13  mag=   102.0000
```

The transitions use 2160 bands on a 2×2×2 mesh, and are amplified 300000 times. These are VASP's rows round the strongest, with the energy in eV on its own scale and ε₂ along xx, yy and zz, cut of the off-diagonal columns, which aren't used:

```
   2756.744996898883      0.000057960413      0.000264319559      0.000084271402
   2756.774378129062      0.000305442677      0.004137427157      0.000928390666
   2756.803759359242      0.002378525353      0.033404304113      0.007638733260
   2756.833140589422      0.009527416361      0.145283677305      0.034611020505
   2756.862521819602      0.020588181043      0.377407995276      0.095866387399
   2756.891903049781      0.027507978785      0.673130373822      0.180724146608
   2756.921284279961      0.027743468682      0.849317126881      0.231372301856
   2756.950665510141      0.022781934533      0.677773022007      0.185652759579
   2756.980046740321      0.015566118772      0.315285517765      0.094147770987
   2757.009427970500      0.010359573028      0.116654893088      0.046875700433
   2757.038809200680      0.010250322288      0.144641485715      0.063600424901
   2757.068190430860      0.016307517979      0.266920134175      0.108507719121
   2757.097571661040      0.026191026181      0.313625127949      0.115202779176
```

In the strongest row the mean of xx, yy and zz is 0.369, so before any further broadening σ = 2756.9 eV × (0.369/300000) × 2824 Å³/(ħc = 1973.3 eV Å) = 0.486 Mb, as 1 Å² is 100 Mb. The table's scale differs from the bands' by a constant, and on theirs that row is at 5.70 eV.

With the PAW file's arbitrary constant, the hole changes the energy by (-1428.205) − (-1453.625) = 25.421 eV, and the lowest empty level is at 2.992 eV. So on the scale with that constant, which isn't the photon's energy, the transitions begin at 28.412 eV. This site stands for Cl3, Cl10, Cl20.

A hole in Cl6's 1s shell, on a 2×2×2 mesh, with a net moment of 102 μB before it. The net moment is held, since making a hole flips no spin. The settings with the hole are below, and then the last cycles without it and with it.

```
ENCUT = 450
LREAL = Auto
NBANDS = 557
ISMEAR = 0
SIGMA = 0.03
ISPIN = 2
LDAU = True
LDAUL = -1 -1 2 2 -1 3
LDAUU = 0.0 0.0 3.0 3.0 0.0 4.1
METAGGA = R2SCAN
ICORELEVEL = 2
CLNT = 1
CLN = 1
CLL = 0
CLZ = 1
NELECT = 978.0
NUPDOWN = 102

       N       E                     dE             d eps       ncg     rms          rms(c)
DAV:  52    -0.145362805567E+04   -0.13351E-03   -0.11550E-03 16740   0.845E-02    0.217E-01
DAV:  53    -0.145362810322E+04   -0.47545E-04   -0.61871E-04 12375   0.847E-02
   1 F= -.14536281E+04 E0= -.14536281E+04  d E =-.302840E-37  mag=   101.9993
the core state eigenenergies are
   1-  1s  -2775.1297  2s   -253.2025  2p   -192.0884

       N       E                     dE             d eps       ncg     rms          rms(c)
DAV:  49    -0.142903910319E+04   -0.16995E-03   -0.90451E-04 12945   0.126E-01    0.328E+00
DAV:  50    -0.142903917743E+04   -0.74240E-04   -0.89590E-04 14355   0.153E-01
   1 F= -.14290392E+04 E0= -.14290392E+04  d E =-.153976E-33  mag=   102.0000
```

The transitions use 2160 bands on a 2×2×2 mesh, and are amplified 300000 times. These are VASP's rows round the strongest, with the energy in eV on its own scale and ε₂ along xx, yy and zz, cut of the off-diagonal columns, which aren't used:

```
   2760.155044590327      0.121222726816      0.090978244521      0.109303364458
   2760.184347206210      0.110063691739      0.084631117995      0.132794626453
   2760.213649822093      0.106976007924      0.085885744241      0.168866526746
   2760.242952437976      0.108665055553      0.097953861958      0.187226621956
   2760.272255053859      0.128840419498      0.120348182679      0.176501955172
   2760.301557669742      0.167587466517      0.137943514177      0.166246332187
   2760.330860285625      0.187489731239      0.129123298516      0.165230825847
   2760.360162901507      0.165951748229      0.104080607758      0.161757882185
   2760.389465517390      0.129399118811      0.080440937810      0.148583379358
   2760.418768133273      0.111587317043      0.064631790368      0.129893728130
   2760.448070749156      0.122363883818      0.061182481111      0.119787922187
   2760.477373365039      0.137385508808      0.064374988250      0.115263511552
   2760.506675980922      0.134945385130      0.065422500283      0.109003149604
```

In the strongest row the mean of xx, yy and zz is 0.161, so before any further broadening σ = 2760.3 eV × (0.161/300000) × 2824 Å³/(ħc = 1973.3 eV Å) = 0.211 Mb, as 1 Å² is 100 Mb. The table's scale differs from the bands' by a constant, and on theirs that row is at 9.11 eV.

With the PAW file's arbitrary constant, the hole changes the energy by (-1429.039) − (-1453.628) = 24.589 eV, and the lowest empty level is at 4.138 eV. So on the scale with that constant, which isn't the photon's energy, the transitions begin at 28.727 eV. This site stands for Cl6, Cl12, Cl13, Cl14.

A hole in Cl9's 1s shell, on a 2×2×2 mesh, with a net moment of 102 μB before it. The net moment is held, since making a hole flips no spin. The settings with the hole are below, and then the last cycles without it and with it.

```
ENCUT = 450
LREAL = Auto
NBANDS = 557
ISMEAR = 0
SIGMA = 0.03
ISPIN = 2
LDAU = True
LDAUL = -1 -1 2 2 -1 3
LDAUU = 0.0 0.0 3.0 3.0 0.0 4.1
METAGGA = R2SCAN
ICORELEVEL = 2
CLNT = 1
CLN = 1
CLL = 0
CLZ = 1
NELECT = 978.0
NUPDOWN = 102

       N       E                     dE             d eps       ncg     rms          rms(c)
DAV:  50    -0.145362530697E+04   -0.99184E-04   -0.11158E-03 12375   0.720E-02    0.256E-01
DAV:  51    -0.145362539101E+04   -0.84035E-04   -0.98579E-04 12120   0.613E-02
   1 F= -.14536254E+04 E0= -.14536254E+04  d E =-.110286E-33  mag=   101.9996
the core state eigenenergies are
   1-  1s  -2775.7924  2s   -253.8598  2p   -192.7461

       N       E                     dE             d eps       ncg     rms          rms(c)
DAV:  32    -0.142841411693E+04   -0.32820E-03   -0.25291E-03 28230   0.112E-01    0.417E-01
DAV:  33    -0.142841418942E+04   -0.72493E-04   -0.40613E-04 17490   0.811E-02
   1 F= -.14284142E+04 E0= -.14284142E+04  d E =-.105002E-12  mag=   102.0000
```

The transitions use 2160 bands on a 2×2×2 mesh, and are amplified 300000 times. These are VASP's rows round the strongest, with the energy in eV on its own scale and ε₂ along xx, yy and zz, cut of the off-diagonal columns, which aren't used:

```
   2756.761297415067      0.084728504529      0.018724401922      0.210795865703
   2756.790677275968      0.074544395892      0.017120306473      0.185495423424
   2756.820057136870      0.036651095344      0.018754779606      0.096528201543
   2756.849436997772      0.014768759123      0.067120608692      0.052602642162
   2756.878816858673      0.017305350533      0.204178320303      0.085257744145
   2756.908196719575      0.026490038821      0.356681510081      0.139765004170
   2756.937576580476      0.029319820172      0.421096949417      0.156862674357
   2756.966956441378      0.029472260104      0.415299484661      0.141854117748
   2756.996336302279      0.026303748037      0.324139023917      0.098163402887
   2757.025716163181      0.018306913608      0.196307254001      0.044110410479
   2757.055096024083      0.010054520652      0.126096185243      0.015058124035
   2757.084475884984      0.004805244554      0.093503560583      0.009306394449
   2757.113855745886      0.005098626534      0.090895664535      0.017069582906
```

In the strongest row the mean of xx, yy and zz is 0.202, so before any further broadening σ = 2756.9 eV × (0.202/300000) × 2824 Å³/(ħc = 1973.3 eV Å) = 0.266 Mb, as 1 Å² is 100 Mb. The table's scale differs from the bands' by a constant, and on theirs that row is at 5.72 eV.

With the PAW file's arbitrary constant, the hole changes the energy by (-1428.414) − (-1453.625) = 25.211 eV, and the lowest empty level is at 3.037 eV. So on the scale with that constant, which isn't the photon's energy, the transitions begin at 28.248 eV. This site stands for Cl9.

A hole in Cl15's 1s shell, on a 2×2×2 mesh, with a net moment of 102 μB before it. The net moment is held, since making a hole flips no spin. The settings with the hole are below, and then the last cycles without it and with it.

```
ENCUT = 450
LREAL = Auto
NBANDS = 557
ISMEAR = 0
SIGMA = 0.03
ISPIN = 2
LDAU = True
LDAUL = -1 -1 2 2 -1 3
LDAUU = 0.0 0.0 3.0 3.0 0.0 4.1
METAGGA = R2SCAN
ICORELEVEL = 2
CLNT = 1
CLN = 1
CLL = 0
CLZ = 1
NELECT = 978.0
NUPDOWN = 102

       N       E                     dE             d eps       ncg     rms          rms(c)
DAV:  50    -0.145362813389E+04   -0.17600E-04   -0.12480E-03 12435   0.755E-02    0.300E-01
DAV:  51    -0.145362821097E+04   -0.77074E-04   -0.10403E-03 12165   0.747E-02
   1 F= -.14536282E+04 E0= -.14536282E+04  d E =-.479933E-34  mag=   101.9992
the core state eigenenergies are
   1-  1s  -2775.1120  2s   -253.1948  2p   -192.0797

       N       E                     dE             d eps       ncg     rms          rms(c)
DAV:  23    -0.142891107369E+04   -0.16431E-03   -0.24725E-03 29640   0.140E-01    0.356E-01
DAV:  24    -0.142891103628E+04    0.37417E-04   -0.29786E-04 16500   0.880E-02
   1 F= -.14289110E+04 E0= -.14289110E+04  d E =-.457764E-14  mag=   102.0000
```

The transitions use 2160 bands on a 2×2×2 mesh, and are amplified 300000 times. These are VASP's rows round the strongest, with the energy in eV on its own scale and ε₂ along xx, yy and zz, cut of the off-diagonal columns, which aren't used:

```
   2759.089146170288      0.150503993176      0.110117141886      0.225551709756
   2759.118417339087      0.192137200744      0.160421934754      0.268676977871
   2759.147688507886      0.230447075062      0.227376680843      0.317375377423
   2759.176959676685      0.272375782913      0.283838483326      0.346292164579
   2759.206230845484      0.339301548659      0.323542249896      0.348274043767
   2759.235502014283      0.409309170305      0.354507607958      0.328226692608
   2759.264773183082      0.430591700227      0.373270351177      0.299043967443
   2759.294044351881      0.399388814399      0.403110266536      0.280361129636
   2759.323315520680      0.354644544515      0.451205578032      0.270107354568
   2759.352586689479      0.322396433632      0.455933072660      0.238846801481
   2759.381857858278      0.294564032081      0.394970541578      0.197369942383
   2759.411129027077      0.268130987287      0.341713541339      0.178640935031
   2759.440400195876      0.255208472380      0.336831364942      0.186430364988
```

In the strongest row the mean of xx, yy and zz is 0.368, so before any further broadening σ = 2759.3 eV × (0.368/300000) × 2824 Å³/(ħc = 1973.3 eV Å) = 0.484 Mb, as 1 Å² is 100 Mb. The table's scale differs from the bands' by a constant, and on theirs that row is at 8.05 eV.

With the PAW file's arbitrary constant, the hole changes the energy by (-1428.911) − (-1453.628) = 24.717 eV, and the lowest empty level is at 4.499 eV. So on the scale with that constant, which isn't the photon's energy, the transitions begin at 29.216 eV. This site stands for Cl1, Cl2, Cl4, Cl7, Cl8, Cl15, Cl18, Cl21, Cl23, Cl24.

A hole in Cl16's 1s shell, on a 2×2×2 mesh, with a net moment of 102 μB before it. The net moment is held, since making a hole flips no spin. The settings with the hole are below, and then the last cycles without it and with it.

```
ENCUT = 450
LREAL = Auto
NBANDS = 557
ISMEAR = 0
SIGMA = 0.03
ISPIN = 2
LDAU = True
LDAUL = -1 -1 2 2 -1 3
LDAUU = 0.0 0.0 3.0 3.0 0.0 4.1
METAGGA = R2SCAN
ICORELEVEL = 2
CLNT = 1
CLN = 1
CLL = 0
CLZ = 1
NELECT = 978.0
NUPDOWN = 102

       N       E                     dE             d eps       ncg     rms          rms(c)
DAV:  51    -0.145362883777E+04   -0.13679E-03   -0.96227E-04 12960   0.753E-02    0.349E-01
DAV:  52    -0.145362893422E+04   -0.96445E-04   -0.80691E-04 12030   0.890E-02
   1 F= -.14536289E+04 E0= -.14536289E+04  d E =-.147760E-37  mag=   101.9997
the core state eigenenergies are
   1-  1s  -2774.9659  2s   -253.0508  2p   -191.9356

       N       E                     dE             d eps       ncg     rms          rms(c)
DAV:  22    -0.142913069323E+04   -0.21140E-05   -0.16107E-03 25905   0.109E-01    0.143E-01
DAV:  23    -0.142913071374E+04   -0.20512E-04   -0.36606E-04 16830   0.884E-02
   1 F= -.14291307E+04 E0= -.14291307E+04  d E =-.742220E-51  mag=   102.0000
```

The transitions use 2160 bands on a 2×2×2 mesh, and are amplified 300000 times. These are VASP's rows round the strongest, with the energy in eV on its own scale and ε₂ along xx, yy and zz, cut of the off-diagonal columns, which aren't used:

```
   2759.525514588630      0.182441287991      0.148551906211      0.240458106786
   2759.554809682001      0.186654237657      0.151468647507      0.258602965441
   2759.584104775372      0.192805337280      0.154005831251      0.280785649522
   2759.613399868744      0.196840435059      0.155384715076      0.293467157264
   2759.642694962115      0.208573486045      0.168561488563      0.282942705411
   2759.671990055486      0.226812249667      0.208268661376      0.260724437620
   2759.701285148858      0.223537677465      0.248980608410      0.244562886593
   2759.730580242229      0.197707701458      0.247069270878      0.229784987764
   2759.759875335600      0.187042791326      0.209486929787      0.205852748280
   2759.789170428971      0.206813876383      0.183574446467      0.197165249312
   2759.818465522342      0.229260910949      0.186040396564      0.210514402998
   2759.847760615713      0.225346829640      0.187254801527      0.217231276241
   2759.877055709085      0.204737003440      0.166221550274      0.202843280439
```

In the strongest row the mean of xx, yy and zz is 0.239, so before any further broadening σ = 2759.7 eV × (0.239/300000) × 2824 Å³/(ħc = 1973.3 eV Å) = 0.315 Mb, as 1 Å² is 100 Mb. The table's scale differs from the bands' by a constant, and on theirs that row is at 8.48 eV.

With the PAW file's arbitrary constant, the hole changes the energy by (-1429.131) − (-1453.629) = 24.498 eV, and the lowest empty level is at 4.206 eV. So on the scale with that constant, which isn't the photon's energy, the transitions begin at 28.704 eV. This site stands for Cl5, Cl11, Cl16, Cl22.

A hole in Cl17's 1s shell, on a 2×2×2 mesh, with a net moment of 102 μB before it. The net moment is held, since making a hole flips no spin. The settings with the hole are below, and then the last cycles without it and with it.

```
ENCUT = 450
LREAL = Auto
NBANDS = 557
ISMEAR = 0
SIGMA = 0.03
ISPIN = 2
LDAU = True
LDAUL = -1 -1 2 2 -1 3
LDAUU = 0.0 0.0 3.0 3.0 0.0 4.1
METAGGA = R2SCAN
ICORELEVEL = 2
CLNT = 1
CLN = 1
CLL = 0
CLZ = 1
NELECT = 978.0
NUPDOWN = 102

       N       E                     dE             d eps       ncg     rms          rms(c)
DAV:  50    -0.145362595154E+04   -0.99109E-04   -0.10801E-03 12345   0.721E-02    0.347E-01
DAV:  51    -0.145362604107E+04   -0.89538E-04   -0.88768E-04 12150   0.645E-02
   1 F= -.14536260E+04 E0= -.14536260E+04  d E =-.955643E-36  mag=   101.9995
the core state eigenenergies are
   1-  1s  -2775.6910  2s   -253.7662  2p   -192.6519

       N       E                     dE             d eps       ncg     rms          rms(c)
DAV:  33    -0.142841623246E+04   -0.36693E-03   -0.35006E-03 30510   0.121E-01    0.190E-01
DAV:  34    -0.142841628504E+04   -0.52580E-04   -0.22968E-04 15450   0.831E-02
   1 F= -.14284163E+04 E0= -.14284163E+04  d E =-.708368E-13  mag=   102.0000
```

The transitions use 2160 bands on a 2×2×2 mesh, and are amplified 300000 times. These are VASP's rows round the strongest, with the energy in eV on its own scale and ε₂ along xx, yy and zz, cut of the off-diagonal columns, which aren't used:

```
   2759.018256838155      0.153623787089      0.163422171583      0.181460638946
   2759.047642252635      0.152987496746      0.156891644086      0.183055186356
   2759.077027667116      0.149695888787      0.149941379406      0.178092807190
   2759.106413081596      0.143483532940      0.148439157998      0.181109972009
   2759.135798496076      0.141137578970      0.157067334576      0.214256165486
   2759.165183910556      0.144202457848      0.159105551352      0.258857020159
   2759.194569325037      0.146682348143      0.143715373522      0.296001530688
   2759.223954739517      0.143277769316      0.129066673626      0.311454047860
   2759.253340153997      0.135324864800      0.125895333689      0.281902795994
   2759.282725568477      0.127306550721      0.123619829835      0.239286415464
   2759.312110982958      0.121070681407      0.117687263896      0.220220177947
   2759.341496397438      0.118485328805      0.110498939322      0.202585012588
   2759.370881811918      0.117618761463      0.106129580773      0.179490615755
```

In the strongest row the mean of xx, yy and zz is 0.195, so before any further broadening σ = 2759.2 eV × (0.195/300000) × 2824 Å³/(ħc = 1973.3 eV Å) = 0.257 Mb, as 1 Å² is 100 Mb. The table's scale differs from the bands' by a constant, and on theirs that row is at 7.98 eV.

With the PAW file's arbitrary constant, the hole changes the energy by (-1428.416) − (-1453.626) = 25.210 eV, and the lowest empty level is at 2.902 eV. So on the scale with that constant, which isn't the photon's energy, the transitions begin at 28.112 eV. This site stands for Cl17.

A hole in Cl19's 1s shell, on a 2×2×2 mesh, with a net moment of 102 μB before it. The net moment is held, since making a hole flips no spin. The settings with the hole are below, and then the last cycles without it and with it.

```
ENCUT = 450
LREAL = Auto
NBANDS = 557
ISMEAR = 0
SIGMA = 0.03
ISPIN = 2
LDAU = True
LDAUL = -1 -1 2 2 -1 3
LDAUU = 0.0 0.0 3.0 3.0 0.0 4.1
METAGGA = R2SCAN
ICORELEVEL = 2
CLNT = 1
CLN = 1
CLL = 0
CLZ = 1
NELECT = 978.0
NUPDOWN = 102

       N       E                     dE             d eps       ncg     rms          rms(c)
DAV:  51    -0.145362566634E+04   -0.15299E-03   -0.97062E-04 12300   0.138E-01    0.338E-01
DAV:  52    -0.145362570808E+04   -0.41748E-04   -0.86627E-04 12600   0.619E-02
   1 F= -.14536257E+04 E0= -.14536257E+04  d E =-.202235E-32  mag=   102.0002
the core state eigenenergies are
   1-  1s  -2775.4966  2s   -253.5736  2p   -192.4591

       N       E                     dE             d eps       ncg     rms          rms(c)
DAV:  22    -0.142867280928E+04   -0.22250E-03   -0.42979E-03 31890   0.221E-01    0.219E-01
DAV:  23    -0.142867285773E+04   -0.48443E-04   -0.60614E-04 20730   0.946E-02
   1 F= -.14286729E+04 E0= -.14286729E+04  d E =-.112302E-15  mag=   102.0000
```

The transitions use 2160 bands on a 2×2×2 mesh, and are amplified 300000 times. These are VASP's rows round the strongest, with the energy in eV on its own scale and ε₂ along xx, yy and zz, cut of the off-diagonal columns, which aren't used:

```
   2754.758458705561      0.000009139402      0.000013091088      0.000015752928
   2754.787844234664      0.000134376509      0.000033737595      0.000207656955
   2754.817229763767      0.002241467840      0.000356610000      0.003428761003
   2754.846615292870      0.020085891328      0.003118261070      0.030709729640
   2754.876000821973      0.090542320099      0.014040178956      0.138425012527
   2754.905386351076      0.204613327302      0.031726037764      0.312812965513
   2754.934771880179      0.231773646983      0.035935937048      0.354326198331
   2754.964157409282      0.131594679881      0.020402685500      0.201171267013
   2754.993542938385      0.037450407261      0.005806169166      0.057249615949
   2755.022928467488      0.005342181611      0.000828201345      0.008166258070
   2755.052313996591      0.000381965897      0.000059214221      0.000583871761
   2755.081699525694      0.000013689081      0.000002122071      0.000020924526
   2755.111085054797      0.000000245905      0.000000038119      0.000000375870
```

In the strongest row the mean of xx, yy and zz is 0.207, so before any further broadening σ = 2754.9 eV × (0.207/300000) × 2824 Å³/(ħc = 1973.3 eV Å) = 0.272 Mb, as 1 Å² is 100 Mb. The table's scale differs from the bands' by a constant, and on theirs that row is at 3.72 eV.

With the PAW file's arbitrary constant, the hole changes the energy by (-1428.673) − (-1453.626) = 24.953 eV, and the lowest empty level is at 2.941 eV. So on the scale with that constant, which isn't the photon's energy, the transitions begin at 27.894 eV. This site stands for Cl19.

The K edge of Cl20 gave nothing, since the electrons hadn't settled when time ran out.

The K edge of Cl24 gave nothing, since it ran out of time.

A hole in Mn1's 1s shell, on a 2×2×2 mesh, with a net moment of 102 μB before it. The atom's own moment goes from 4.52 to 4.12 μB. The net moment is held, since making a hole flips no spin. The settings with the hole are below, and then the last cycles without it and with it.

```
ENCUT = 450
LREAL = Auto
NBANDS = 557
ISMEAR = 0
SIGMA = 0.1
ISPIN = 2
LDAU = True
LDAUL = -1 2 2 2 -1 3
LDAUU = 0.0 3.0 3.0 3.0 0.0 4.1
METAGGA = R2SCAN
ICORELEVEL = 2
CLNT = 2
CLN = 1
CLL = 0
CLZ = 1
NELECT = 978.0
NUPDOWN = 102

       N       E                     dE             d eps       ncg     rms          rms(c)
DAV:  52    -0.145362811872E+04   -0.15244E-03   -0.98197E-04 13950   0.935E-02    0.165E-01
DAV:  53    -0.145362816412E+04   -0.45400E-04   -0.71928E-04 13110   0.817E-02
   1 F= -.14536282E+04 E0= -.14536282E+04  d E =-.118421E-06  mag=   102.0002
the core state eigenenergies are
  73-  1s  -6472.2026  2s   -750.7044  2p   -637.8522

       N       E                     dE             d eps       ncg     rms          rms(c)
DAV:  25    -0.169119792232E+04   -0.10620E-02   -0.10509E-02 33000   0.250E-01    0.117E+00
DAV:  26    -0.169119796587E+04   -0.43554E-04   -0.69076E-04 23280   0.118E-01
   1 F= -.16911980E+04 E0= -.16911980E+04  d E =-.849418E-08  mag=   102.0000
```

The transitions use 2160 bands on a 2×2×2 mesh, and are amplified 2e+06 times. These are VASP's rows round the strongest, with the energy in eV on its own scale and ε₂ along xx, yy and zz, cut of the off-diagonal columns, which aren't used:

```
   6431.808414492928      0.144138583647      0.179931724766      0.210668062685
   6431.835504038436      0.140384136440      0.170623371104      0.219409013800
   6431.862593583943      0.156978155105      0.167405619651      0.195452701101
   6431.889683129451      0.190099861923      0.180130347213      0.191090981308
   6431.916772674957      0.216754948390      0.204302945701      0.229623262186
   6431.943862220465      0.234411359745      0.221117390452      0.272622523098
   6431.970951765972      0.249888536439      0.213923767976      0.289434880401
   6431.998041311480      0.246897627549      0.188623213517      0.289895993055
   6432.025130856987      0.212597337314      0.164450334782      0.283060664678
   6432.052220402495      0.172993797042      0.157879281073      0.271977593498
   6432.079309948002      0.154610828415      0.176968305894      0.269457218195
   6432.106399493508      0.155511426940      0.209410842838      0.273710309209
   6432.133489039016      0.158453549441      0.234904101439      0.260639731152
```

In the strongest row the mean of xx, yy and zz is 0.251, so before any further broadening σ = 6432.0 eV × (0.251/2e+06) × 2824 Å³/(ħc = 1973.3 eV Å) = 0.116 Mb, as 1 Å² is 100 Mb. The table's scale differs from the bands' by a constant, and on theirs that row is at 9.14 eV.

With the PAW file's arbitrary constant, the hole changes the energy by (-1691.198) − (-1453.628) = -237.570 eV, and the lowest empty level is at 1.455 eV. So on the scale with that constant, which isn't the photon's energy, the transitions begin at -236.115 eV. This site stands for Mn1, Mn2.

A hole in Co1's 1s shell, on a 2×2×2 mesh, with a net moment of 102 μB before it. The atom's own moment goes from 2.67 to 1.76 μB. The net moment is held, since making a hole flips no spin. The hole pulls an empty level down to the valence top or below it, and the gap, which is negative if an empty level of one spin lies under a filled one of the other, goes from 0.74 to -2.94 eV. Electrons flow into that level, and the charge may spread. The settings with the hole are below, and then the last cycles without it and with it.

```
ENCUT = 450
LREAL = Auto
NBANDS = 557
ISMEAR = 0
SIGMA = 0.1
ISPIN = 2
LDAU = True
LDAUL = -1 2 2 2 -1 3
LDAUU = 0.0 3.0 3.0 3.0 0.0 4.1
METAGGA = R2SCAN
ICORELEVEL = 2
CLNT = 3
CLN = 1
CLL = 0
CLZ = 1
NELECT = 978.0
NUPDOWN = 102

       N       E                     dE             d eps       ncg     rms          rms(c)
DAV:  52    -0.145362811873E+04   -0.15245E-03   -0.98199E-04 13950   0.935E-02    0.165E-01
DAV:  53    -0.145362816413E+04   -0.45399E-04   -0.71928E-04 13110   0.817E-02
   1 F= -.14536282E+04 E0= -.14536282E+04  d E =-.118421E-06  mag=   102.0002
the core state eigenenergies are
  79-  1s  -7640.6168  2s   -908.0248  2p   -780.0059

       N       E                     dE             d eps       ncg     rms          rms(c)
DAV:  25    -0.179774995652E+04    0.60185E-03   -0.17804E-03 24330   0.472E-01    0.266E-01
DAV:  26    -0.179774995073E+04    0.57882E-05   -0.44278E-04 16185   0.116E-01
   1 F= -.17977500E+04 E0= -.17977033E+04  d E =-.933204E-01  mag=   102.0000
```

The transitions use 2160 bands on a 2×2×2 mesh, and are amplified 2e+06 times. These are VASP's rows round the strongest, with the energy in eV on its own scale and ε₂ along xx, yy and zz, cut of the off-diagonal columns, which aren't used:

```
   7596.254814161443      0.099168655979      0.112543480978      0.094301595075
   7596.281799799426      0.104742012090      0.133503924797      0.088222035836
   7596.308785437409      0.100559076156      0.138129610742      0.084021312215
   7596.335771075393      0.088802638120      0.126355613585      0.091528686169
   7596.362756713375      0.085787650564      0.123669760724      0.107691401313
   7596.389742351358      0.088867656605      0.151472934503      0.117320331194
   7596.416727989342      0.082846645105      0.183439669713      0.118066358575
   7596.443713627325      0.075295700094      0.175840988443      0.121179211299
   7596.470699265307      0.081957449434      0.133936740278      0.128333592456
   7596.497684903291      0.096248431925      0.097978631479      0.133859085373
   7596.524670541274      0.106207852971      0.087085311699      0.135814306294
   7596.551656179257      0.111531831977      0.091480726380      0.134107156811
   7596.578641817240      0.108843061142      0.101172319449      0.131419338405
```

In the strongest row the mean of xx, yy and zz is 0.128, so before any further broadening σ = 7596.4 eV × (0.128/2e+06) × 2824 Å³/(ħc = 1973.3 eV Å) = 0.0696 Mb, as 1 Å² is 100 Mb. The table's scale differs from the bands' by a constant, and on theirs that row is at 11.22 eV.

With the PAW file's arbitrary constant, the hole changes the energy by (-1797.703) − (-1453.628) = -344.075 eV, and the lowest empty level is at 0.501 eV. So on the scale with that constant, which isn't the photon's energy, the transitions begin at -343.574 eV. This site stands for Co1.

The K edge of Sr5 gave nothing, since the electrons hadn't settled when time ran out.

The K edge of Sr6 gave nothing, since the electrons hadn't settled when time ran out.

### SrCl2, a competing phase

Within 0.02 Å its space group is Fm-3m, and its cell of 3 atoms has these vectors in Å, which fix x, y and z: a₁ = (0.0000, 3.4758, 3.4758); a₂ = (3.4758, 0.0000, 3.4758); a₃ = (3.4758, 3.4758, 0.0000). Each atom's number in VASP's tables for this cell (a supercell has its own), its site and its fractional coordinates are:

```
  1 Cl1   0.75000 0.75000 0.75000
  2 Cl1   0.25000 0.25000 0.25000
  3 Sr1   0.00000 0.00000 0.00000
```

| Site | Atoms in the cell | Neighbours (within 1.2 times either atom's nearest, as they are or scaled by covalent radii, with no atom but hydrogen between; a cation among anions lists only those) |
| --- | --- | --- |
| Cl1 | 2 | 4 Sr at 3.01 Å; 6 Cl at 3.48 Å |
| Sr1 | 1 | 8 Cl at 3.01 Å |

Its holes are made in a supercell of 24 atoms, in which a hole's images lie at least 9.8 Å away. The electron leaves the cell, whose charge a uniform background cancels.

With this electronic permittivity, from r²SCAN for independent particles, the images' energy is 0.787 eV.

(This output is printed above, under “Core-level photoemission of Sr6Eu3Mn2CoCl24, polymorph F1”.)

A hole in Cl1's 1s shell, on a 2×2×2 mesh. The settings with the hole are below, and then the last cycles without it and with it.

```
ENCUT = 450
LREAL = Auto
NBANDS = 104
ISMEAR = 0
SIGMA = 0.03
METAGGA = R2SCAN
ICORELEVEL = 2
CLNT = 1
CLN = 1
CLL = 0
CLZ = 1
NELECT = 192.0

       N       E                     dE             d eps       ncg     rms          rms(c)
DAV:  11    -0.285505070779E+03    0.20985E-06   -0.27849E-07   384   0.154E-03    0.665E-04
DAV:  12    -0.285505070756E+03    0.23259E-07   -0.12565E-07   384   0.106E-03
   1 F= -.28550507E+03 E0= -.28550507E+03  d E =-.745433E-18
the core state eigenenergies are
   1-  1s  -2775.8194  2s   -253.8989  2p   -192.7841

       N       E                     dE             d eps       ncg     rms          rms(c)
DAV:  12    -0.260377373345E+03    0.57438E-04   -0.28440E-04   616   0.460E-02    0.120E-01
DAV:  13    -0.260377393929E+03   -0.20584E-04   -0.19336E-04   640   0.404E-02
   1 F= -.26037739E+03 E0= -.26037739E+03  d E =-.103335E-11
```

The transitions use 480 bands on a 3×3×3 mesh, and are amplified 300000 times. These are VASP's rows round the strongest, with the energy in eV on its own scale and ε₂ along xx, yy and zz, cut of the off-diagonal columns, which aren't used:

```
   2759.174686635949      0.668847185291      0.668847185291      0.668847185291
   2759.198692673976      0.413169623960      0.413169623960      0.413169623960
   2759.222698712003      0.559507153869      0.559507153869      0.559507153869
   2759.246704750030      1.403047295184      1.403047295184      1.403047295184
   2759.270710788057      2.904278467277      2.904278467277      2.904278467277
   2759.294716826084      4.278490065204      4.278490065204      4.278490065204
   2759.318722864111      4.533908804289      4.533908804289      4.533908804289
   2759.342728902138      3.656702368789      3.656702368789      3.656702368789
   2759.366734940165      2.573619231422      2.573619231422      2.573619231422
   2759.390740978192      1.908722164414      1.908722164414      1.908722164414
   2759.414747016219      1.509676841797      1.509676841797      1.509676841797
   2759.438753054246      1.138997372161      1.138997372161      1.138997372161
   2759.462759092273      0.782456010202      0.782456010202      0.782456010202
```

In the strongest row the mean of xx, yy and zz is 4.53, so before any further broadening σ = 2759.3 eV × (4.53/300000) × 672 Å³/(ħc = 1973.3 eV Å) = 1.42 Mb, as 1 Å² is 100 Mb. The table's scale differs from the bands' by a constant, and on theirs that row is at 8.10 eV.

With the PAW file's arbitrary constant, the hole changes the energy by (-260.377) − (-285.505) = 25.128 eV, and the lowest empty level is at 5.653 eV. So on the scale with that constant, which isn't the photon's energy, the transitions begin at 30.781 eV. This site stands for Cl1.

A hole in Sr1's 1s shell, on a 2×2×2 mesh. The settings with the hole are below, and then the last cycles without it and with it.

```
ENCUT = 450
LREAL = Auto
NBANDS = 104
ISMEAR = 0
SIGMA = 0.03
METAGGA = R2SCAN
ICORELEVEL = 2
CLNT = 2
CLN = 1
CLL = 0
CLZ = 1
NELECT = 192.0

       N       E                     dE             d eps       ncg     rms          rms(c)
DAV:  11    -0.290226512862E+03   -0.57516E-08   -0.34420E-07   384   0.223E-03    0.115E-03
DAV:  12    -0.290226512898E+03   -0.35925E-07   -0.15462E-07   384   0.127E-03
   1 F= -.29022651E+03 E0= -.29022651E+03  d E =-.361997E-18
the core state eigenenergies are
  17-  1s -16012.5263  2s  -2179.3908  2p  -1940.5911  3s   -338.8147  3p   -260.4654
       3d   -130.7223

       N       E                     dE             d eps       ncg     rms          rms(c)
DAV:  26    -0.330135594259E+02    0.63262E-04   -0.24837E-04   624   0.489E-02    0.112E-01
DAV:  27    -0.330135573914E+02    0.20345E-05   -0.79846E-05   560   0.220E-02
   1 F= -.33013557E+02 E0= -.33013557E+02  d E =-.560966E-12
```

The transitions use 480 bands on a 3×3×3 mesh, and are amplified 1e+07 times. These are VASP's rows round the strongest, with the energy in eV on its own scale and ε₂ along xx, yy and zz, cut of the off-diagonal columns, which aren't used:

```
  15944.355262091487      0.796514173319      0.796514173319      0.796514173319
  15944.380146740030      0.523244991785      0.523244991785      0.523244991785
  15944.405031388573      0.520524078899      0.520524078899      0.520524078899
  15944.429916037116      1.005986766022      1.005986766022      1.005986766022
  15944.454800685658      1.707124650451      1.707124650451      1.707124650451
  15944.479685334203      2.185244390038      2.185244390038      2.185244390038
  15944.504569982746      2.254591756189      2.254591756189      2.254591756189
  15944.529454631289      1.864639184554      1.864639184554      1.864639184554
  15944.554339279832      1.164764359348      1.164764359348      1.164764359348
  15944.579223928375      0.574343378461      0.574343378461      0.574343378461
  15944.604108576919      0.336115342911      0.336115342911      0.336115342911
  15944.628993225462      0.345478702934      0.345478702934      0.345478702934
  15944.653877874005      0.370219287570      0.370219287570      0.370219287570
```

In the strongest row the mean of xx, yy and zz is 2.25, so before any further broadening σ = 15944.5 eV × (2.25/1e+07) × 672 Å³/(ħc = 1973.3 eV Å) = 0.122 Mb, as 1 Å² is 100 Mb. The table's scale differs from the bands' by a constant, and on theirs that row is at 10.43 eV.

With the PAW file's arbitrary constant, the hole changes the energy by (-33.014) − (-290.227) = 257.213 eV, and the lowest empty level is at 3.849 eV. So on the scale with that constant, which isn't the photon's energy, the transitions begin at 261.062 eV. This site stands for Sr1.

### EuCl2, a competing phase

Within 0.02 Å its space group is Pnma, and its cell of 12 atoms has these vectors in Å, which fix x, y and z: a₁ = (0.0000, -4.4297, 0.0000); a₂ = (-7.4366, 0.0000, 0.0000); a₃ = (0.0000, 0.0000, -8.8967). Each atom's number in VASP's tables for this cell (a supercell has its own), its site and its fractional coordinates are:

(This output is printed above, under “Field gradients and hyperfine fields at the nuclei of Sr6Eu3Mn2CoCl24, polymorph F1”.)

(This table is printed above, under “Field gradients and hyperfine fields at the nuclei of Sr6Eu3Mn2CoCl24, polymorph F1”.)

Its holes are made in a supercell of 48 atoms, in which a hole's images lie at least 11.6 Å away. The electron leaves the cell, whose charge a uniform background cancels.

With this electronic permittivity, from r²SCAN for independent particles, the images' energy is 0.521 eV.

(This output is printed above, under “Core-level photoemission of Sr6Eu3Mn2CoCl24, polymorph F1”.)

A hole in Cl1's 1s shell, on a 2×2×3 mesh, with a net moment of 112 μB before it. The net moment is held, since making a hole flips no spin. The settings with the hole are below, and then the last cycles without it and with it.

```
ENCUT = 450
LREAL = Auto
NBANDS = 312
ISMEAR = 0
SIGMA = 0.03
ISPIN = 2
LDAU = True
LDAUL = -1 -1 3
LDAUU = 0.0 0.0 4.1
METAGGA = R2SCAN
ICORELEVEL = 2
CLNT = 1
CLN = 1
CLL = 0
CLZ = 1
NELECT = 496.0
NUPDOWN = 112

       N       E                     dE             d eps       ncg     rms          rms(c)
DAV:  28    -0.949467860204E+03    0.43773E-05   -0.48638E-04  4890   0.468E-02    0.123E-01
DAV:  29    -0.949467855809E+03    0.43950E-05   -0.30621E-04  4890   0.397E-02
   1 F= -.94946786E+03 E0= -.94946786E+03  d E =-.572385E-12  mag=   112.0000
the core state eigenenergies are
   1-  1s  -2773.8107  2s   -251.8587  2p   -190.7468

       N       E                     dE             d eps       ncg     rms          rms(c)
DAV:  16    -0.926415918211E+03    0.53058E-06   -0.16284E-03 11970   0.926E-02    0.491E-01
DAV:  17    -0.926415918641E+03   -0.42980E-06   -0.21499E-04  8290   0.530E-02
   1 F= -.92641592E+03 E0= -.92641592E+03  d E =-.749657E-14  mag=   112.0000
```

The transitions use 1020 bands on a 3×3×3 mesh, and are amplified 300000 times. These are VASP's rows round the strongest, with the energy in eV on its own scale and ε₂ along xx, yy and zz, cut of the off-diagonal columns, which aren't used:

```
   2759.812709944679      0.438051686576      0.397579413896      0.295397051049
   2759.837227506356      0.443626641314      0.378431881710      0.384633972127
   2759.861745068033      0.437629503908      0.376480343719      0.431649529216
   2759.886262629710      0.412171615007      0.402518496066      0.461629785292
   2759.910780191386      0.401632323098      0.463705916499      0.523499558306
   2759.935297753063      0.422250767855      0.535116818708      0.595086542157
   2759.959815314739      0.444559327244      0.549338751651      0.618676589415
   2759.984332876416      0.456623774401      0.476265973174      0.594643610711
   2760.008850438093      0.480257092541      0.391560096358      0.547056790251
   2760.033367999770      0.509057077745      0.372764530682      0.476311623758
   2760.057885561446      0.511578695578      0.412322008228      0.403121345452
   2760.082403123123      0.492102452694      0.474271963434      0.355565949533
   2760.106920684800      0.480142163660      0.520616082502      0.339517386975
```

In the strongest row the mean of xx, yy and zz is 0.538, so before any further broadening σ = 2760.0 eV × (0.538/300000) × 1172 Å³/(ħc = 1973.3 eV Å) = 0.294 Mb, as 1 Å² is 100 Mb. The table's scale differs from the bands' by a constant, and on theirs that row is at 8.74 eV.

With the PAW file's arbitrary constant, the hole changes the energy by (-926.416) − (-949.468) = 23.052 eV, and the lowest empty level is at 7.155 eV. So on the scale with that constant, which isn't the photon's energy, the transitions begin at 30.207 eV. This site stands for Cl1.

A hole in Cl2's 1s shell, on a 2×2×3 mesh, with a net moment of 112 μB before it. The net moment is held, since making a hole flips no spin. The settings with the hole are below, and then the last cycles without it and with it.

```
ENCUT = 450
LREAL = Auto
NBANDS = 312
ISMEAR = 0
SIGMA = 0.03
ISPIN = 2
LDAU = True
LDAUL = -1 -1 3
LDAUU = 0.0 0.0 4.1
METAGGA = R2SCAN
ICORELEVEL = 2
CLNT = 1
CLN = 1
CLL = 0
CLZ = 1
NELECT = 496.0
NUPDOWN = 112

       N       E                     dE             d eps       ncg     rms          rms(c)
DAV:  27    -0.949467120280E+03   -0.60004E-04   -0.61842E-04  4890   0.468E-02    0.186E-02
DAV:  28    -0.949467137348E+03   -0.17068E-04   -0.39249E-04  4860   0.404E-02
   1 F= -.94946714E+03 E0= -.94946714E+03  d E =-.120218E-13  mag=   112.0000
the core state eigenenergies are
   1-  1s  -2773.8136  2s   -251.9246  2p   -190.8071

       N       E                     dE             d eps       ncg     rms          rms(c)
DAV:  16    -0.926322004980E+03    0.16374E-03   -0.80265E-04 10870   0.806E-02    0.374E-01
DAV:  17    -0.926322020867E+03   -0.15888E-04   -0.42378E-04  9750   0.884E-02
   1 F= -.92632202E+03 E0= -.92632202E+03  d E =-.353377E-12  mag=   112.0000
```

The transitions use 1020 bands on a 3×3×3 mesh, and are amplified 300000 times. These are VASP's rows round the strongest, with the energy in eV on its own scale and ε₂ along xx, yy and zz, cut of the off-diagonal columns, which aren't used:

```
   2760.501514879246      0.447423966825      0.273531184811      0.542636465983
   2760.526047444472      0.461516750668      0.273054984586      0.558295715380
   2760.550580009697      0.427026096853      0.285834000144      0.536203238731
   2760.575112574923      0.363257633468      0.326452398281      0.525060658031
   2760.599645140147      0.314856076033      0.398213032779      0.538586800362
   2760.624177705373      0.300764875088      0.472918560065      0.542739910365
   2760.648710270598      0.311458562932      0.504395391884      0.523983222843
   2760.673242835824      0.317832225787      0.477441072456      0.502402498879
   2760.697775401049      0.297823588029      0.431769580272      0.486245753930
   2760.722307966274      0.266242189088      0.423720718267      0.474361111537
   2760.746840531500      0.251893739084      0.464092740690      0.465976689317
   2760.771373096725      0.261152567151      0.503760716871      0.439329045158
   2760.795905661951      0.276286944446      0.491315226629      0.381094055720
```

In the strongest row the mean of xx, yy and zz is 0.447, so before any further broadening σ = 2760.6 eV × (0.447/300000) × 1172 Å³/(ħc = 1973.3 eV Å) = 0.244 Mb, as 1 Å² is 100 Mb. The table's scale differs from the bands' by a constant, and on theirs that row is at 9.43 eV.

With the PAW file's arbitrary constant, the hole changes the energy by (-926.322) − (-949.467) = 23.145 eV, and the lowest empty level is at 7.122 eV. So on the scale with that constant, which isn't the photon's energy, the transitions begin at 30.267 eV. This site stands for Cl2.

### MnCl2, a competing phase

Within 0.02 Å its space group is R-3m, and its cell of 3 atoms has these vectors in Å, which fix x, y and z: a₁ = (-1.8334, 3.1755, 0.0000); a₂ = (1.8334, 3.1755, 0.0000); a₃ = (-1.8334, -1.0585, -5.8135). Each atom's number in VASP's tables for this cell (a supercell has its own), its site and its fractional coordinates are:

```
  1 Cl1   0.25369 0.49263 0.23894
  2 Cl1   0.74631 0.50737 0.76106
  3 Mn1   0.00000 0.00000 0.00000
```

| Site | Atoms in the cell | Neighbours (within 1.2 times either atom's nearest, as they are or scaled by covalent radii, with no atom but hydrogen between; a cation among anions lists only those) |
| --- | --- | --- |
| Cl1 | 2 | 3 Mn at 2.53 Å |
| Mn1 | 1 | 6 Cl at 2.53 Å |

Its holes are made in a supercell of 33 atoms, in which a hole's images lie at least 9.6 Å away. The electron leaves the cell, whose charge a uniform background cancels.

With this electronic permittivity, from r²SCAN for independent particles, the images' energy is 0.674 eV.

(This output is printed above, under “Core-level photoemission of Sr6Eu3Mn2CoCl24, polymorph F1”.)

A hole in Cl1's 1s shell, on a 2×2×2 mesh, with a net moment of 55 μB before it. The net moment is held, since making a hole flips no spin. The settings with the hole are below, and then the last cycles without it and with it.

```
ENCUT = 450
LREAL = Auto
NBANDS = 195
ISMEAR = 0
SIGMA = 0.03
ISPIN = 2
LDAU = True
LDAUL = -1 -1 2
LDAUU = 0.0 0.0 3.0
METAGGA = R2SCAN
ICORELEVEL = 2
CLNT = 1
CLN = 1
CLL = 0
CLZ = 1
NELECT = 319.0
NUPDOWN = 55

       N       E                     dE             d eps       ncg     rms          rms(c)
DAV:  18    -0.357990608070E+03    0.28969E-03   -0.55796E-05  5368   0.715E-02    0.201E-02
DAV:  19    -0.357990613417E+03   -0.53468E-05   -0.23724E-05  4992   0.652E-02
   1 F= -.35799061E+03 E0= -.35799061E+03  d E =-.145695E-27  mag=    55.0000
the core state eigenenergies are
   1-  1s  -2775.3283  2s   -253.3778  2p   -192.2658

       N       E                     dE             d eps       ncg     rms          rms(c)
DAV:  14    -0.333511571893E+03   -0.94422E-04   -0.15093E-04  6400   0.923E-02    0.266E-02
DAV:  15    -0.333511580067E+03   -0.81745E-05   -0.96477E-05  5504   0.100E-01
   1 F= -.33351158E+03 E0= -.33351158E+03  d E =-.264811E-38  mag=    55.0000
```

The transitions use 608 bands on a 3×3×3 mesh, and are amplified 300000 times. These are VASP's rows round the strongest, with the energy in eV on its own scale and ε₂ along xx, yy and zz, cut of the off-diagonal columns, which aren't used:

```
   2757.820284648387      0.101559881984      0.135066760015      1.071158748865
   2757.848386872668      0.118232473048      0.131756498382      1.340713979393
   2757.876489096951      0.155041553061      0.149319806396      1.508408375106
   2757.904591321233      0.271735804949      0.260940182625      1.373626857320
   2757.932693545515      0.522940011110      0.629560870583      1.178052415852
   2757.960795769796      0.852440160579      1.225889960196      1.125342860648
   2757.988897994078      1.143746288936      1.585745455769      1.060667093098
   2758.017000218360      1.246486889968      1.319353866081      0.954699666554
   2758.045102442642      1.065143711016      0.721793949607      0.845685800843
   2758.073204666925      0.730480214752      0.292225337403      0.605606733248
   2758.101306891206      0.411330116869      0.125598281990      0.308051032251
   2758.129409115488      0.202917948428      0.102334318488      0.138878725806
   2758.157511339770      0.127765607220      0.127927600587      0.089681473143
```

In the strongest row the mean of xx, yy and zz is 1.26, so before any further broadening σ = 2758.0 eV × (1.26/300000) × 745 Å³/(ħc = 1973.3 eV Å) = 0.438 Mb, as 1 Å² is 100 Mb. The table's scale differs from the bands' by a constant, and on theirs that row is at 6.77 eV.

With the PAW file's arbitrary constant, the hole changes the energy by (-333.512) − (-357.991) = 24.479 eV, and the lowest empty level is at 5.622 eV. So on the scale with that constant, which isn't the photon's energy, the transitions begin at 30.101 eV. This site stands for Cl1.

A hole in Mn1's 1s shell, on a 2×2×2 mesh, with a net moment of 55 μB before it. The atom's own moment goes from 4.54 to 4.21 μB. The net moment is held, since making a hole flips no spin. The settings with the hole are below, and then the last cycles without it and with it.

```
ENCUT = 450
LREAL = Auto
NBANDS = 195
ISMEAR = 0
SIGMA = 0.1
ISPIN = 2
LDAU = True
LDAUL = -1 2 2
LDAUU = 0.0 3.0 3.0
METAGGA = R2SCAN
ICORELEVEL = 2
CLNT = 2
CLN = 1
CLL = 0
CLZ = 1
NELECT = 319.0
NUPDOWN = 55

       N       E                     dE             d eps       ncg     rms          rms(c)
DAV:  18    -0.357991185926E+03    0.31139E-03   -0.53295E-05  5328   0.717E-02    0.207E-02
DAV:  19    -0.357991200426E+03   -0.14500E-04   -0.24268E-05  4992   0.658E-02
   1 F= -.35799120E+03 E0= -.35799120E+03  d E =-.488719E-14  mag=    55.0000
the core state eigenenergies are
  23-  1s  -6471.5739  2s   -750.0894  2p   -637.2359

       N       E                     dE             d eps       ncg     rms          rms(c)
DAV:  16    -0.596388210853E+03    0.31731E-04   -0.14462E-03 10272   0.347E-01    0.126E-01
DAV:  17    -0.596388212029E+03   -0.11752E-05   -0.14114E-04  6400   0.950E-02
   1 F= -.59638821E+03 E0= -.59638821E+03  d E =-.406619E-14  mag=    55.0000
```

The transitions use 608 bands on a 3×3×3 mesh, and are amplified 2e+06 times. These are VASP's rows round the strongest, with the energy in eV on its own scale and ε₂ along xx, yy and zz, cut of the off-diagonal columns, which aren't used:

```
   6431.591092150538      0.850736916676      0.733651934273      0.131035532599
   6431.618000290287      0.801143216328      0.901522138405      0.062061563937
   6431.644908430034      0.722831463724      1.087433563886      0.057172451997
   6431.671816569782      0.796430765758      1.259002689006      0.132332827677
   6431.698724709529      1.108054231938      1.467802702044      0.350683849038
   6431.725632849278      1.492220700852      1.681153380381      0.700452751375
   6431.752540989025      1.635211291317      1.754733170932      0.964923399085
   6431.779449128773      1.475170595872      1.625806800274      0.982780203429
   6431.806357268521      1.213649969606      1.333394948828      0.924835208814
   6431.833265408269      1.028254491353      1.057968769704      0.952160924457
   6431.860173548017      0.967608446208      0.959298343428      1.046819375652
   6431.887081687764      1.034490553833      1.041551582681      1.269248256265
   6431.913989827513      1.136403308273      1.124798201418      1.544736608551
```

In the strongest row the mean of xx, yy and zz is 1.45, so before any further broadening σ = 6431.8 eV × (1.45/2e+06) × 745 Å³/(ħc = 1973.3 eV Å) = 0.176 Mb, as 1 Å² is 100 Mb. The table's scale differs from the bands' by a constant, and on theirs that row is at 8.92 eV.

With the PAW file's arbitrary constant, the hole changes the energy by (-596.388) − (-357.991) = -238.397 eV, and the lowest empty level is at 2.275 eV. So on the scale with that constant, which isn't the photon's energy, the transitions begin at -236.122 eV. This site stands for Mn1.

### CoCl2, a competing phase

Within 0.02 Å its space group is P-3m1, and its cell of 3 atoms has these vectors in Å, which fix x, y and z: a₁ = (3.5287, 0.0000, 0.0000); a₂ = (-1.7644, 3.0560, 0.0000); a₃ = (0.0000, 0.0000, 5.6982). Each atom's number in VASP's tables for this cell (a supercell has its own), its site and its fractional coordinates are:

```
  1 Cl1   0.33333 0.66667 0.26789
  2 Cl1   0.66667 0.33333 0.73211
  3 Co1   0.00000 0.00000 0.50000
```

| Site | Atoms in the cell | Neighbours (within 1.2 times either atom's nearest, as they are or scaled by covalent radii, with no atom but hydrogen between; a cation among anions lists only those) |
| --- | --- | --- |
| Cl1 | 2 | 3 Co at 2.43 Å |
| Co1 | 1 | 6 Cl at 2.43 Å |

Its holes are made in a supercell of 36 atoms, in which a hole's images lie at least 9.1 Å away. The electron leaves the cell, whose charge a uniform background cancels.

With this electronic permittivity, from r²SCAN for independent particles, the images' energy is 0.611 eV.

(This output is printed above, under “Core-level photoemission of Sr6Eu3Mn2CoCl24, polymorph F1”.)

A hole in Cl1's 1s shell, on a 3×3×3 mesh, with a net moment of 36 μB before it. The net moment is held, since making a hole flips no spin. The settings with the hole are below, and then the last cycles without it and with it.

```
ENCUT = 450
LREAL = Auto
NBANDS = 212
ISMEAR = 0
SIGMA = 0.03
ISPIN = 2
LDAU = True
LDAUL = -1 -1 2
LDAUU = 0.0 0.0 3.0
METAGGA = R2SCAN
ICORELEVEL = 2
CLNT = 1
CLN = 1
CLL = 0
CLZ = 1
NELECT = 372.0
NUPDOWN = 36

       N       E                     dE             d eps       ncg     rms          rms(c)
DAV:  36    -0.340585013311E+03   -0.38847E-03   -0.40259E-04 13512   0.194E-01    0.220E-02
DAV:  37    -0.340585017618E+03   -0.43065E-05   -0.95142E-05  8784   0.352E-01
   1 F= -.34058502E+03 E0= -.34058502E+03  d E =-.257800E-27  mag=    36.0000
the core state eigenenergies are
   1-  1s  -2775.0822  2s   -253.1318  2p   -192.0198

       N       E                     dE             d eps       ncg     rms          rms(c)
DAV:  31    -0.316472454927E+03   -0.37192E-04   -0.31317E-05  7888   0.884E-02    0.358E-02
DAV:  32    -0.316472461392E+03   -0.64649E-05   -0.31410E-05  7888   0.138E-01
   1 F= -.31647246E+03 E0= -.31647246E+03  d E =-.148512E-13  mag=    36.0000
```

The transitions use 624 bands on a 3×3×3 mesh, and are amplified 300000 times. These are VASP's rows round the strongest, with the energy in eV on its own scale and ε₂ along xx, yy and zz, cut of the off-diagonal columns, which aren't used:

```
   2756.656025150899      0.229690851236      0.300972371221      0.169794837864
   2756.685424767259      0.187509377280      0.253894074134      0.132580972299
   2756.714824383620      0.188355835265      0.191409164337      0.109541909833
   2756.744223999980      0.384999218470      0.345020993772      0.235653344816
   2756.773623616341      0.879416617343      0.983208225736      0.809049426692
   2756.803023232701      1.407866803573      1.796958582308      1.784588171531
   2756.832422849062      1.602174916410      1.843047370245      2.175942020673
   2756.861822465422      1.307929025483      1.067117530394      1.442318642706
   2756.891222081783      0.680068458533      0.352871881633      0.518462925741
   2756.920621698144      0.200033671047      0.066368206772      0.101019323701
   2756.950021314504      0.031297494399      0.006967758744      0.010663651690
   2756.979420930865      0.002536517862      0.000399479465      0.000609295705
   2757.008820547226      0.000105195714      0.000012304850      0.000018811022
```

In the strongest row the mean of xx, yy and zz is 1.87, so before any further broadening σ = 2756.8 eV × (1.87/300000) × 737 Å³/(ħc = 1973.3 eV Å) = 0.643 Mb, as 1 Å² is 100 Mb. The table's scale differs from the bands' by a constant, and on theirs that row is at 5.62 eV.

With the PAW file's arbitrary constant, the hole changes the energy by (-316.472) − (-340.585) = 24.113 eV, and the lowest empty level is at 4.624 eV. So on the scale with that constant, which isn't the photon's energy, the transitions begin at 28.736 eV. This site stands for Cl1.

The K edge of Co1 gave nothing, since the electrons didn't settle.

### The spectra

Each is the mean over directions and sites, broadened by a Gaussian of 0.7 eV and a Lorentzian of 0.4 eV. Energies are counted from where the reference's curve first reaches half its greatest height. Two crystals' maxima need not be the same features. So the reference's whole curve is moved, in steps of 0.01 eV up to 4 either way, and scaled, until it fits the other best by least squares, leaving out the last 4 eV. The misfit is the root mean square of what is left, as a share of the curve's own, and the shift is given only where that is under 15%. Transitions are kept up to 20 eV above the lowest empty level, or until bands run out, so an edge with weak low states ends soon after its main peak. A charged cell's images would raise a tightly bound final state by their energy and lower a free one by as much, so they aren't corrected for. The error bar is the largest of the difference between two crystals' image energies, the fit's own uncertainty, taken as half the range of shifts whose misfit is within a tenth of the best, and the spectra's step of 0.05 eV. Sr's edge in F1-161 has no result (at Sr3 the electrons hadn't settled when time ran out; at Sr4 the run ran out of time). Eu's edge in Sr6Eu3Mn2CoCl24 wasn't calculated, as past barium the hole's short life blurs a K edge too much. Cl's curve in F1-161 rests only on Cl8, Cl14, Cl23 and Cl24 (of 24 sites). No edge came from Cl1, Cl2 and Cl13, which may differ. Cl's curve in F1-1 rests only on Cl3, Cl6, Cl9, Cl15, Cl16, Cl17 and Cl19 (of 24 sites). No edge came from Cl20 and Cl24, which may differ. Co's edge in CoCl2 has no result (at Co1 the electrons didn't settle). In F1-161 these sites' edges stand in for their element's other sites: Mn1 (of 2 sites). In F1-1 these sites' edges stand in for their element's other sites: Mn1 (of 2 sites). In F1-161 the edge of Cl1, Cl2, Cl6, Cl13, Cl16 and Cl18 is borrowed from a site whose neighbours aren't of the same elements, so that element's curve may lack peaks. In F1-1 the edge of Cl1, Cl2, Cl4, Cl7, Cl10, Cl18, Cl20, Cl21, Cl23 and Cl24 is borrowed from a site whose neighbours aren't of the same elements, so that element's curve may lack peaks. The polymorph's curves are means of F1-161 and F1-1, weighted by their shares at 300 K. A hole on Mn closes or all but closes the gap in F1-161, so its charge may spread there. A hole on Co closes or all but closes the gap in F1-161 and F1-1, so its charge may spread there.

#### Cl

The curves' zero, the half height of SrCl2's, lies at 32.53 eV on the scale with the file's constant. The cross-sections are in Mb per atom.

| Energy (eV) | Sr6Eu3Mn2CoCl24 (F1) | SrCl2 | EuCl2 | MnCl2 | CoCl2 |
| --- | --- | --- | --- | --- | --- |
| -7.65 | 0 | 0 | 0 | 0 | 0.000265 |
| -7.40 | 0 | 0 | 0 | 0 | 0.000297 |
| -7.15 | 0 | 0 | 0 | 0.00025 | 0.000334 |
| -6.90 | 0.000231 | 0 | 0 | 0.000335 | 0.000384 |
| -6.65 | 0.000294 | 0 | 0.000216 | 0.0005 | 0.00047 |
| -6.40 | 0.000372 | 0 | 0.000327 | 0.000612 | 0.000651 |
| -6.15 | 0.000473 | 0 | 0.000449 | 0.000715 | 0.000795 |
| -5.90 | 0.00062 | 0.000291 | 0.0006 | 0.000826 | 0.000972 |
| -5.65 | 0.000825 | 0.000403 | 0.000763 | 0.000949 | 0.00125 |
| -5.40 | 0.00108 | 0.000572 | 0.000933 | 0.00109 | 0.00154 |
| -5.15 | 0.00141 | 0.000943 | 0.00112 | 0.00129 | 0.00191 |
| -4.90 | 0.00187 | 0.00118 | 0.00133 | 0.00155 | 0.00245 |
| -4.65 | 0.00256 | 0.00138 | 0.00155 | 0.00186 | 0.00332 |
| -4.40 | 0.00362 | 0.00159 | 0.00181 | 0.00223 | 0.00495 |
| -4.15 | 0.005 | 0.00186 | 0.00212 | 0.00272 | 0.00788 |
| -3.90 | 0.00627 | 0.0022 | 0.0025 | 0.00336 | 0.0124 |
| -3.65 | 0.00683 | 0.00258 | 0.00296 | 0.00426 | 0.0192 |
| -3.40 | 0.00681 | 0.00308 | 0.00357 | 0.00569 | 0.0324 |
| -3.15 | 0.00729 | 0.00371 | 0.00438 | 0.00831 | 0.054 |
| -2.90 | 0.0094 | 0.00461 | 0.00557 | 0.0135 | 0.0712 |
| -2.65 | 0.0142 | 0.00596 | 0.00748 | 0.0226 | 0.0671 |
| -2.40 | 0.0227 | 0.0083 | 0.0108 | 0.0348 | 0.0474 |
| -2.15 | 0.0353 | 0.0132 | 0.0171 | 0.0496 | 0.0303 |
| -1.90 | 0.0508 | 0.0237 | 0.0288 | 0.0716 | 0.022 |
| -1.65 | 0.0661 | 0.0426 | 0.0482 | 0.103 | 0.0212 |
| -1.40 | 0.0768 | 0.0641 | 0.0748 | 0.133 | 0.0288 |
| -1.15 | 0.0824 | 0.0744 | 0.105 | 0.151 | 0.0485 |
| -0.90 | 0.0889 | 0.0709 | 0.134 | 0.151 | 0.0794 |
| -0.65 | 0.102 | 0.0674 | 0.157 | 0.133 | 0.108 |
| -0.40 | 0.125 | 0.0784 | 0.171 | 0.105 | 0.122 |
| -0.15 | 0.155 | 0.111 | 0.179 | 0.0834 | 0.126 |
| +0.10 | 0.185 | 0.17 | 0.178 | 0.0748 | 0.128 |
| +0.35 | 0.203 | 0.24 | 0.169 | 0.0796 | 0.123 |
| +0.60 | 0.204 | 0.282 | 0.155 | 0.0951 | 0.109 |
| +0.85 | 0.189 | 0.26 | 0.14 | 0.113 | 0.0969 |
| +1.10 | 0.165 | 0.195 | 0.125 | 0.124 | 0.0908 |
| +1.35 | 0.142 | 0.143 | 0.114 | 0.127 | 0.0906 |
| +1.60 | 0.125 | 0.122 | 0.107 | 0.127 | 0.095 |
| +1.85 | 0.113 | 0.115 | 0.101 | 0.125 | 0.104 |
| +2.10 | 0.104 | 0.105 | 0.0953 | 0.125 | 0.117 |
| +2.35 | 0.0963 | 0.0936 | 0.0913 | 0.127 | 0.137 |
| +2.60 | 0.0904 | 0.0852 | 0.0911 | 0.132 | 0.16 |
| +2.85 | 0.0872 | 0.0807 | 0.0951 | 0.141 | 0.178 |
| +3.10 | 0.0868 | 0.0776 | 0.101 | 0.153 | 0.184 |
| +3.35 | 0.0893 | 0.0763 | 0.108 | 0.163 | 0.179 |
| +3.60 | 0.0938 | 0.0808 | 0.114 | 0.166 | 0.172 |
| +3.85 | 0.0991 | 0.0915 | 0.12 | 0.163 | 0.163 |
| +4.10 | 0.103 | 0.104 | 0.126 | 0.155 | 0.155 |
| +4.35 | 0.105 | 0.109 | 0.127 | 0.142 | 0.148 |
| +4.60 | 0.105 | 0.105 | 0.122 | 0.128 | 0.145 |
| +4.85 | 0.103 | 0.102 | 0.113 | 0.113 | 0.143 |
| +5.10 | 0.102 | 0.104 | 0.103 | 0.099 | 0.139 |
| +5.35 | 0.0991 | 0.104 | 0.0974 | 0.0854 | 0.131 |
| +5.60 | 0.0955 | 0.0988 | 0.0966 | 0.0734 | 0.119 |
| +5.85 | 0.0913 | 0.0941 | 0.097 | 0.0639 | 0.104 |
| +6.10 | 0.0872 | 0.0903 | 0.0948 | 0.0568 | 0.0883 |
| +6.35 | 0.0831 | 0.0861 | 0.0897 | 0.0515 | 0.0731 |
| +6.60 | 0.079 | 0.082 | 0.0834 | 0.0468 | 0.0601 |
| +6.85 | 0.0749 | 0.0782 | 0.0765 | 0.0423 | 0.0501 |
| +7.10 | 0.0713 | 0.0745 | 0.0695 | 0.0387 | 0.0424 |
| +7.35 | 0.068 | 0.07 | 0.063 | 0.0366 | 0.0363 |
| +7.60 | 0.0654 | 0.0647 | 0.0582 | 0.0363 | 0.0323 |
| +7.85 | 0.0637 | 0.0593 | 0.0555 | 0.0381 | 0.0312 |
| +8.10 | 0.0631 | 0.0541 | 0.0542 | 0.0413 | 0.0333 |
| +8.35 | 0.063 | 0.0508 | 0.0536 | 0.0453 | 0.0383 |
| +8.60 | 0.0631 | 0.0512 | 0.0537 | 0.0494 | 0.0458 |
| +8.85 | 0.0632 | 0.0565 | 0.0541 | 0.0532 | 0.0539 |
| +9.10 | 0.0638 | 0.0656 | 0.0545 | 0.0567 | 0.0592 |
| +9.35 | 0.0646 | 0.0729 | 0.0549 | 0.0601 | 0.06 |
| +9.60 | 0.0656 | 0.0755 | 0.0551 | 0.0624 | 0.058 |
| +9.85 | 0.0665 | 0.0745 | 0.055 | 0.0632 | 0.0564 |
| +10.10 | 0.0677 | 0.0693 | 0.055 | 0.0633 | 0.0567 |
| +10.35 | 0.0693 | 0.0629 | 0.0553 | 0.0643 | 0.0582 |
| +10.60 | 0.0715 | 0.0631 | 0.0557 | 0.0669 | 0.0594 |
| +10.85 | 0.0748 | 0.0718 | 0.0565 | 0.0706 | 0.0599 |
| +11.10 | 0.0792 | 0.0822 | 0.0583 | 0.0738 | 0.0615 |
| +11.35 | 0.0842 | 0.0902 | 0.0617 | 0.0747 | 0.0647 |
| +11.60 | 0.0883 | 0.0961 | 0.066 | 0.0734 | 0.0677 |
| +11.85 | 0.091 | 0.0961 | 0.0706 | 0.072 | 0.0691 |
| +12.10 | 0.0928 | 0.086 | 0.0757 | 0.0733 | 0.0697 |
| +12.35 | 0.0943 | 0.0729 | 0.082 | 0.0794 | 0.072 |
| +12.60 | 0.0958 | 0.0689 | 0.0895 | 0.0901 | 0.0771 |
| +12.85 | 0.0973 | 0.0779 | 0.098 | 0.103 | 0.0836 |
| +13.10 | 0.0987 | 0.0939 | 0.107 | 0.113 | 0.0897 |
| +13.35 | 0.101 | 0.109 | 0.114 | 0.121 | 0.0958 |
| +13.60 | 0.104 | 0.122 | 0.119 | 0.125 | 0.103 |
| +13.85 | 0.107 | 0.13 | 0.122 | 0.129 | 0.113 |
| +14.10 | 0.111 | 0.129 | 0.124 | 0.131 | 0.121 |
| +14.35 |  | 0.122 | 0.126 | 0.133 | 0.125 |
| +14.60 |  | 0.116 | 0.126 | 0.135 | 0.124 |
| +14.85 |  | 0.109 | 0.126 | 0.137 | 0.119 |
| +15.10 |  | 0.099 | 0.126 | 0.139 | 0.114 |
| +15.35 |  | 0.0905 | 0.124 | 0.141 |  |
| +15.60 |  | 0.0918 | 0.122 | 0.14 |  |
| +15.85 |  | 0.108 | 0.12 | 0.139 |  |
| +16.10 |  | 0.135 | 0.119 | 0.136 |  |
| +16.35 |  | 0.159 | 0.117 | 0.13 |  |
| +16.60 |  | 0.164 |  |  |  |
| +16.85 |  | 0.154 |  |  |  |
| +17.10 |  | 0.138 |  |  |  |

#### Mn

The curves' zero, the half height of MnCl2's, lies at -230.08 eV on the scale with the file's constant. The cross-sections are in Mb per atom.

| Energy (eV) | Sr6Eu3Mn2CoCl24 (F1) | MnCl2 |
| --- | --- | --- |
| -9.30 | 0 | 0 |
| -9.05 | 0 | 0 |
| -8.80 | 0 | 0 |
| -8.55 | 0 | 0 |
| -8.30 | 0 | 0 |
| -8.05 | 0 | 0 |
| -7.80 | 0 | 0 |
| -7.55 | 0 | 0 |
| -7.30 | 0 | 0 |
| -7.05 | 0.0000896 | 0 |
| -6.80 | 0.000189 | 0 |
| -6.55 | 0.000367 | 0 |
| -6.30 | 0.000565 | 0 |
| -6.05 | 0.000647 | 0 |
| -5.80 | 0.000569 | 0 |
| -5.55 | 0.000438 | 0 |
| -5.30 | 0.00036 | 0.000124 |
| -5.05 | 0.000352 | 0.000195 |
| -4.80 | 0.000394 | 0.000261 |
| -4.55 | 0.000465 | 0.000334 |
| -4.30 | 0.000561 | 0.00042 |
| -4.05 | 0.000694 | 0.000505 |
| -3.80 | 0.000886 | 0.000605 |
| -3.55 | 0.00114 | 0.000722 |
| -3.30 | 0.00142 | 0.000855 |
| -3.05 | 0.0017 | 0.00102 |
| -2.80 | 0.00203 | 0.00123 |
| -2.55 | 0.00246 | 0.00148 |
| -2.30 | 0.00305 | 0.00179 |
| -2.05 | 0.00399 | 0.00221 |
| -1.80 | 0.00573 | 0.00276 |
| -1.55 | 0.00883 | 0.00358 |
| -1.30 | 0.0136 | 0.00487 |
| -1.05 | 0.0199 | 0.00697 |
| -0.80 | 0.0271 | 0.0105 |
| -0.55 | 0.035 | 0.0166 |
| -0.30 | 0.0439 | 0.0271 |
| -0.05 | 0.0535 | 0.0425 |
| +0.20 | 0.0621 | 0.061 |
| +0.45 | 0.068 | 0.078 |
| +0.70 | 0.0708 | 0.0887 |
| +0.95 | 0.0718 | 0.0916 |
| +1.20 | 0.0728 | 0.0899 |
| +1.45 | 0.0747 | 0.087 |
| +1.70 | 0.0769 | 0.0841 |
| +1.95 | 0.0783 | 0.0824 |
| +2.20 | 0.0782 | 0.0821 |
| +2.45 | 0.076 | 0.0827 |
| +2.70 | 0.0725 | 0.0843 |
| +2.95 | 0.0688 | 0.0844 |
| +3.20 | 0.0655 | 0.0801 |
| +3.45 | 0.0623 | 0.0722 |
| +3.70 | 0.0586 | 0.0633 |
| +3.95 | 0.0541 | 0.0546 |
| +4.20 | 0.0489 | 0.0465 |
| +4.45 | 0.0443 | 0.0397 |
| +4.70 | 0.0414 | 0.0344 |
| +4.95 | 0.0399 | 0.0305 |
| +5.20 | 0.0391 | 0.0275 |
| +5.45 | 0.0382 | 0.0256 |
| +5.70 | 0.0368 | 0.0249 |
| +5.95 | 0.035 | 0.0248 |
| +6.20 | 0.0331 | 0.0245 |
| +6.45 | 0.0314 | 0.0239 |
| +6.70 | 0.0298 | 0.0228 |
| +6.95 | 0.0283 | 0.0216 |
| +7.20 | 0.027 | 0.021 |
| +7.45 | 0.0261 | 0.021 |
| +7.70 | 0.0258 | 0.022 |
| +7.95 | 0.026 | 0.024 |
| +8.20 | 0.0269 | 0.0269 |
| +8.45 | 0.0281 | 0.0298 |
| +8.70 | 0.0291 | 0.0323 |
| +8.95 | 0.0296 | 0.0343 |
| +9.20 | 0.0296 | 0.0358 |
| +9.45 | 0.0292 | 0.036 |
| +9.70 | 0.0288 | 0.0346 |
| +9.95 | 0.0289 | 0.0328 |
| +10.20 | 0.0297 | 0.0318 |
| +10.45 | 0.0308 | 0.031 |
| +10.70 | 0.0319 | 0.0297 |
| +10.95 | 0.033 | 0.0279 |
| +11.20 | 0.0342 | 0.0266 |
| +11.45 | 0.0357 | 0.0265 |
| +11.70 | 0.0372 | 0.0279 |
| +11.95 | 0.0383 | 0.0308 |
| +12.20 | 0.0388 | 0.0346 |
| +12.45 | 0.0383 | 0.0381 |
| +12.70 |  | 0.0404 |

#### Co

The curves' zero, the half height of Sr6Eu3Mn2CoCl24 (F1)'s, lies at -335.88 eV on the scale with the file's constant. The cross-sections are in Mb per atom.

| Energy (eV) | Sr6Eu3Mn2CoCl24 (F1) |
| --- | --- |
| -10.75 | 0 |
| -10.50 | 0 |
| -10.25 | 0 |
| -10.00 | 0 |
| -9.75 | 0 |
| -9.50 | 0 |
| -9.25 | 0 |
| -9.00 | 0 |
| -8.75 | 0 |
| -8.50 | 0 |
| -8.25 | 0 |
| -8.00 | 0.000057 |
| -7.75 | 0.000064 |
| -7.50 | 0.0000613 |
| -7.25 | 0.0000586 |
| -7.00 | 0.0000643 |
| -6.75 | 0.0000791 |
| -6.50 | 0.000104 |
| -6.25 | 0.000142 |
| -6.00 | 0.000202 |
| -5.75 | 0.000311 |
| -5.50 | 0.000541 |
| -5.25 | 0.00108 |
| -5.00 | 0.00211 |
| -4.75 | 0.00326 |
| -4.50 | 0.0035 |
| -4.25 | 0.00261 |
| -4.00 | 0.00156 |
| -3.75 | 0.000999 |
| -3.50 | 0.000832 |
| -3.25 | 0.000867 |
| -3.00 | 0.00104 |
| -2.75 | 0.00142 |
| -2.50 | 0.0021 |
| -2.25 | 0.00317 |
| -2.00 | 0.00445 |
| -1.75 | 0.00564 |
| -1.50 | 0.00683 |
| -1.25 | 0.00849 |
| -1.00 | 0.011 |
| -0.75 | 0.0144 |
| -0.50 | 0.0183 |
| -0.25 | 0.0222 |
| +0.00 | 0.0256 |
| +0.25 | 0.0279 |
| +0.50 | 0.0294 |
| +0.75 | 0.0315 |
| +1.00 | 0.035 |
| +1.25 | 0.0394 |
| +1.50 | 0.0432 |
| +1.75 | 0.0457 |
| +2.00 | 0.0472 |
| +2.25 | 0.0485 |
| +2.50 | 0.0499 |
| +2.75 | 0.0507 |
| +3.00 | 0.0494 |
| +3.25 | 0.0452 |
| +3.50 | 0.0396 |
| +3.75 | 0.0354 |
| +4.00 | 0.0331 |
| +4.25 | 0.0317 |
| +4.50 | 0.0304 |
| +4.75 | 0.0296 |
| +5.00 | 0.0292 |
| +5.25 | 0.0292 |
| +5.50 | 0.0291 |
| +5.75 | 0.0286 |
| +6.00 | 0.0283 |
| +6.25 | 0.0287 |
| +6.50 | 0.0297 |
| +6.75 | 0.0303 |
| +7.00 | 0.0304 |
| +7.25 | 0.0304 |
| +7.50 | 0.0306 |
| +7.75 | 0.0309 |
| +8.00 | 0.031 |
| +8.25 | 0.0309 |
| +8.50 | 0.031 |
| +8.75 | 0.0313 |
| +9.00 | 0.0314 |
| +9.25 | 0.031 |
| +9.50 | 0.0303 |
| +9.75 | 0.0298 |
| +10.00 | 0.0296 |
| +10.25 | 0.0292 |
| +10.50 | 0.0285 |
| +10.75 | 0.0276 |
| +11.00 | 0.027 |

| Element | Phase | Reference | Up to five most prominent maxima, in eV (height in Mb) | Misfit to the reference (%) | Shift that aligns them (eV) |
| --- | --- | --- | --- | --- | --- |
| Cl | Sr6Eu3Mn2CoCl24 (F1) | SrCl2 | +0.5 (0.205), +4.4 (0.106) | 16.4 | shapes differ |
| Cl | SrCl2 | SrCl2 | +0.6 (0.283), +4.3 (0.109), +11.7 (0.0973), +13.9 (0.131), +16.5 (0.165) | the reference |  |
| Cl | EuCl2 | SrCl2 | +0.0 (0.179), +4.3 (0.127), +14.7 (0.126) | 24.4 | shapes differ |
| Cl | MnCl2 | SrCl2 | -1.0 (0.153), +3.6 (0.166), +15.4 (0.141) | 39.6 | shapes differ |
| Cl | CoCl2 | SrCl2 | -2.8 (0.0725), +0.1 (0.128), +3.1 (0.184), +14.4 (0.125) | 46.5 | shapes differ |
| Mn | Sr6Eu3Mn2CoCl24 (F1) | MnCl2 | +2.1 (0.0785) | 17.7 | shapes differ |
| Mn | MnCl2 | MnCl2 | +1.0 (0.0916), +9.3 (0.0361) | the reference |  |
| Co | Sr6Eu3Mn2CoCl24 (F1) | Sr6Eu3Mn2CoCl24 (F1) | -4.6 (0.00356), +2.8 (0.0507), +8.9 (0.0314) | the reference |  |

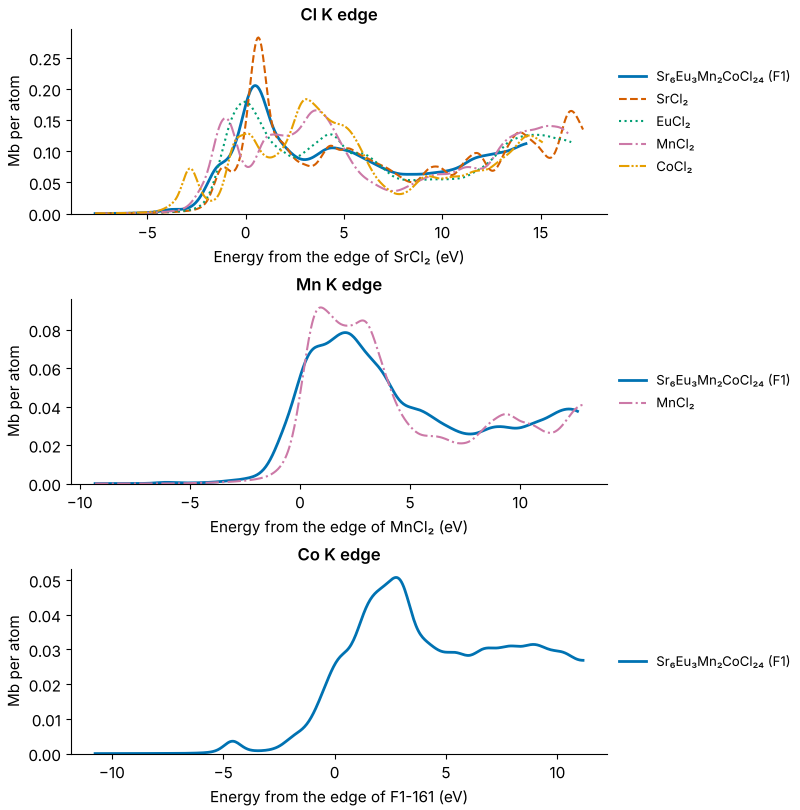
The K edges of a powder of Sr6Eu3Mn2CoCl24 (F1) and of its competing phases, with a whole core hole, in r²SCAN+U. Lines are broadened by a Gaussian of 0.7 eV and a Lorentzian of 0.4 eV. The hole's lifetime isn't included, and would blur a heavy element's edge much more. The polymorph's curves are means of F1-161 and F1-1, weighted by their shares at 300 K.

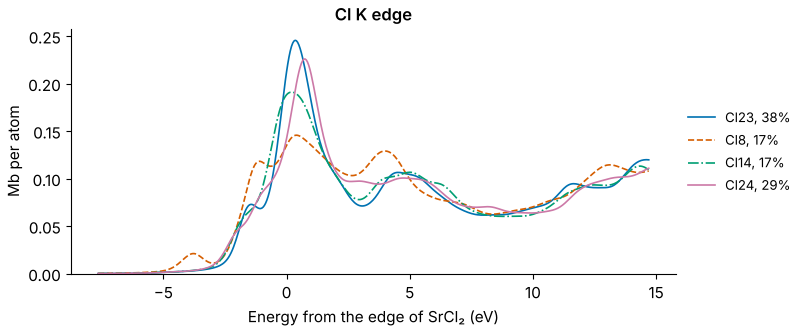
The K edges of single sites of Sr6Eu3Mn2CoCl24 (F1-161), each with the share of the element's atoms that it stands for.

Each is the whole time from the start to the converged result. Like runs can differ several times over from one machine to another.

```
```

## Surface energies, cleavage and equilibrium shape of Sr₆Eu₃Mn₂CoCl₂₄, polymorph F1

### Set-up

The slabs are cut from F1-161, the ordering of polymorph F1 that stands for the most weight at 300 K, 64%. All the spins start parallel. No other order or filling of the orbitals was tried in the slabs. Here U is 3 eV on Mn, 3 eV on Co and 4.1 eV on Eu, as calculated for polymorph F3. The crystal's cell and atoms were relaxed without U, and are kept. Miller indices refer to the conventional P1 cell with a = 6.855, b = 8.510 and c = 18.032 Å, α = 82.2°, β = 79.1° and γ = 66.3°.

A face's energy γ is what it costs to make a unit of its area, found from a slab with two faces: γ = (E_slab − N e_crystal)/2A, where the slab has N atoms and A is the area of one side. It sets which faces a crystal shows, where it cleaves, and how much small particles or thin films pay for their surface.

The many faces and cuts are ranked first in PET-OMat, an open machine-learned potential trained on PBE and PBE+U, with the D3 dispersion correction added. D3 alone treats Mn as Cu and Co as Cu. The faces tried are the lattice's densest planes and those whose planes of atoms lie furthest apart. Each is cut between every two planes of atoms, through a plane whose atoms can be shared between the two sides, and along the path that breaks the weakest bonds, which needn't be flat. Every slab has the crystal's own composition. The lowest cuts are relaxed with their middle held, first in their own symmetry and then after a random shake of 0.1 Å.

### The ranking in PET-OMat

| Face | Spacing of lattice planes (Å) | Widest empty space between planes of atoms (Å) | Faces of its kind, with their opposites |
| --- | --- | --- | --- |
| (001) | 17.66 | 0.83 | 2 |
| (010) | 7.78 | 0.64 | 2 |
| (011) | 7.30 | 1.38 | 2 |
| (0 1 −1) | 6.95 | 0.95 | 2 |
| (100) | 6.21 | 0.99 | 2 |
| (111) | 6.20 | 0.94 | 2 |
| (101) | 6.15 | 0.69 | 2 |
| (110) | 6.15 | 0.67 | 2 |
| (012) | 6.04 | 0.44 | 2 |
| (0 1 −2) | 5.65 | 0.69 | 2 |
| (1 0 −2) | 4.76 | 1.18 | 2 |
| (113) | 4.75 | 1.18 | 2 |
| (0 1 −7) | 2.35 | 1.13 | 2 |
| (1 −1 5) | 2.77 | 1.02 | 2 |

For the cuts that were relaxed the program returned the following, with energies in J/m². Each relaxation has at most 90 steps, and a shake is kept only if it gains over 0.02 J/m² and 4%. A result is rejected if an atom moves over 3 Å, atoms come too close, the slab swells by 2.4 Å or its surface energy falls below −0.03 J/m², which may also drop a real reconstruction. Broken bonds are counted for one surface cell, whose area is given. A bond's cutoff is put in the widest gap among that pair's distances in the crystal, between 1.15 and 1.4 times the shortest, which gives 2.92 Å for Co–Cl, 3.16 Å for Mn–Cl, 3.83 Å for Sr–Cl and 3.65 Å for Eu–Cl.

| Face | Atoms | Area (Å²) | Like sides | Broken bonds | Largest move (Å) | As cut | Relaxed | Shaken |
| --- | --- | --- | --- | --- | --- | --- | --- | --- |
| (011) | 72 | 129.3 | no | 4 Mn–Cl, 8 Sr–Cl, 4 Eu–Cl | 0.59 | 0.481 | 0.353 | 0.353 |
| (011) | 72 | 129.3 | no | 8 Sr–Cl, 1 Co–Cl, 1 Mn–Cl, 4 Eu–Cl | 1.28 | 0.497 | 0.362 | 0.362 |
| (011) | 72 | 129.3 | no | 1 Mn–Cl, 8 Sr–Cl, 4 Eu–Cl, 1 Co–Cl | 1.26 | 0.496 | 0.365 | 0.361 |
| (011) | 144 | 258.6 | no | 8 Mn–Cl, 17 Sr–Cl, 8 Eu–Cl | 2.36 | 0.553 | 0.366 | 0.366 |
| (010) | 72 | 121.4 | no | 8 Sr–Cl, 6 Eu–Cl, 6 Mn–Cl | 1.61 | 0.688 | 0.371 | 0.372 |
| (011) | 72 | 129.3 | no | 11 Sr–Cl, 1 Mn–Cl, 4 Eu–Cl | 2.50 | 0.652 | 0.381 | 0.381 |
| (010) | 72 | 121.4 | no | 11 Sr–Cl, 1 Mn–Cl, 4 Eu–Cl | 1.03 | 0.511 | 0.389 | 0.389 |
| (010) | 72 | 121.4 | no | 11 Sr–Cl, 4 Eu–Cl, 1 Mn–Cl | 0.97 | 0.515 | 0.389 | 0.389 |
| (0 1 −1) | 72 | 135.8 | no | 6 Eu–Cl, 12 Sr–Cl, 2 Mn–Cl | 2.12 | 0.486 | 0.395 | 0.395 |
| (0 1 −1) | 72 | 135.8 | no | 6 Eu–Cl, 12 Sr–Cl, 2 Mn–Cl | 2.10 | 0.489 | 0.395 | 0.395 |
| (113) | 72 | 198.5 | no | 3 Mn–Cl, 12 Sr–Cl, 1 Co–Cl, 6 Eu–Cl | 1.23 | 0.502 | 0.399 | 0.399 |
| (1 0 −2) | 72 | 198.4 | no | 3 Mn–Cl, 12 Sr–Cl, 1 Co–Cl, 6 Eu–Cl | 1.24 | 0.499 | 0.402 | 0.402 |
| (1 0 −2) | 144 | 396.8 | no | 3 Co–Cl, 25 Sr–Cl, 5 Mn–Cl, 12 Eu–Cl | 2.62 | 0.528 | 0.403 | 0.403 |
| (113) | 72 | 198.5 | no | 12 Sr–Cl, 3 Mn–Cl, 1 Co–Cl, 6 Eu–Cl | 0.85 | 0.496 | 0.404 | 0.404 |
| (0 1 −7) | 144 | 400.7 | no | 2 Co–Cl, 24 Sr–Cl, 6 Mn–Cl, 12 Eu–Cl | 0.90 | 0.508 | 0.404 | 0.404 |
| (1 0 −2) | 72 | 198.4 | no | 1 Co–Cl, 12 Sr–Cl, 3 Mn–Cl, 6 Eu–Cl | 0.84 | 0.503 | 0.404 | 0.404 |
| (113) | 144 | 397.0 | no | 25 Sr–Cl, 5 Mn–Cl, 3 Co–Cl, 12 Eu–Cl | 2.57 | 0.526 | 0.405 | 0.405 |
| (012) | 72 | 156.2 | no | 12 Sr–Cl, 2 Co–Cl, 5 Eu–Cl, 2 Mn–Cl | 1.55 | 0.691 | 0.409 | 0.409 |
| (010) | 144 | 242.7 | no | 22 Sr–Cl, 2 Mn–Cl, 8 Eu–Cl | 1.94 | 0.614 | 0.414 | 0.414 |
| (0 1 −7) | 144 | 400.7 | no | 23 Sr–Cl, 3 Co–Cl, 7 Mn–Cl, 12 Eu–Cl | 2.13 | 0.564 | 0.415 | 0.413 |
| (012) | 72 | 156.2 | no | 12 Sr–Cl, 2 Co–Cl, 5 Eu–Cl, 2 Mn–Cl | 1.48 | 0.685 | 0.417 | 0.417 |
| (110) | 72 | 153.5 | no | 14 Sr–Cl, 2 Mn–Cl, 5 Eu–Cl | 0.84 | 0.628 | 0.420 | 0.420 |
| (113) | 144 | 397.0 | no | 26 Sr–Cl, 1 Co–Cl, 6 Mn–Cl, 12 Eu–Cl | 1.31 | 0.538 | 0.421 | 0.421 |
| (101) | 72 | 153.4 | no | 12 Sr–Cl, 7 Eu–Cl, 2 Mn–Cl | 0.90 | 0.640 | 0.422 | 0.422 |
| (0 1 −1) | 144 | 271.6 | no | 24 Sr–Cl, 12 Eu–Cl, 4 Mn–Cl | 2.19 | 0.563 | 0.422 | 0.422 |
| (1 −1 5) | 144 | 340.1 | no | 24 Sr–Cl, 9 Eu–Cl, 6 Mn–Cl, 2 Co–Cl | 1.36 | 0.593 | 0.422 | 0.422 |
| (110) | 72 | 153.5 | no | 5 Eu–Cl, 12 Sr–Cl, 3 Mn–Cl | 1.15 | 0.647 | 0.427 | 0.427 |
| (1 0 −2) | 144 | 396.8 | no | 5 Mn–Cl, 26 Sr–Cl, 2 Co–Cl, 12 Eu–Cl | 1.56 | 0.547 | 0.427 | 0.427 |
| (010) | 144 | 242.7 | no | 22 Sr–Cl, 3 Mn–Cl, 8 Eu–Cl | 1.76 | 0.640 | 0.427 | 0.427 |
| (0 1 −1) | 72 | 135.8 | no | 12 Sr–Cl, 2 Mn–Cl, 4 Eu–Cl | 1.29 | 0.561 | 0.428 | 0.428 |
| (101) | 72 | 153.4 | no | 13 Sr–Cl, 2 Mn–Cl, 5 Eu–Cl | 1.13 | 0.568 | 0.440 | 0.440 |
| (111) | 72 | 152.1 | no | 13 Sr–Cl, 2 Mn–Cl, 5 Eu–Cl | 1.25 | 0.590 | 0.441 | 0.441 |
| (001) | 36 | 53.4 | no | 8 Sr–Cl | 0.89 | 0.627 | 0.441 | 0.441 |
| (101) | 72 | 153.4 | no | 14 Sr–Cl, 2 Mn–Cl, 5 Eu–Cl | 1.09 | 0.635 | 0.445 | 0.445 |
| (001) | 36 | 53.4 | no | 4 Eu–Cl, 4 Sr–Cl | 0.90 | 0.651 | 0.448 | 0.448 |
| (011) | 72 | 129.3 | no | 9 Sr–Cl, 4 Eu–Cl, 2 Mn–Cl | 2.30 | 0.633 | 0.452 | 0.452 |
| (1 −1 5) | 144 | 340.1 | no | 24 Sr–Cl, 12 Eu–Cl, 1 Co–Cl, 5 Mn–Cl | 1.52 | 0.630 | 0.457 (cut to 40 steps, as more were rejected) | rejected |
| (1 −1 5) | 144 | 340.1 | no | 27 Sr–Cl, 3 Mn–Cl, 13 Eu–Cl | 2.38 | 0.640 | 0.461 (cut to 40 steps, as more were rejected) | rejected |
| (110) | 144 | 307.1 | no | 14 Eu–Cl, 26 Sr–Cl, 2 Mn–Cl | 1.79 | 0.670 | 0.462 | 0.462 |
| (110) | 72 | 153.5 | no | 7 Eu–Cl, 13 Sr–Cl, 1 Mn–Cl | 1.79 | 0.670 | 0.462 | 0.462 |
| (110) | 72 | 153.5 | no | 15 Sr–Cl, 1 Mn–Cl, 6 Eu–Cl | 2.19 | 0.844 | 0.473 | 0.473 |
| (101) | 72 | 153.4 | no | 1 Mn–Cl, 14 Sr–Cl, 6 Eu–Cl | 1.93 | 0.737 | 0.476 | 0.476 |
| (001) | 36 | 53.4 | no | 7 Eu–Cl, 1 Sr–Cl | 0.71 | 0.668 | 0.476 | 0.477 |
| (101) | 72 | 153.4 | no | 15 Sr–Cl, 5 Eu–Cl, 1 Mn–Cl | 0.85 | 0.665 | 0.477 | 0.477 |
| (111) | 72 | 152.1 | no | 2 Mn–Cl, 6 Eu–Cl, 12 Sr–Cl, 1 Co–Cl | 1.62 | 0.720 | 0.477 | 0.477 |
| (010) | 72 | 121.4 | no | 4 Eu–Cl, 11 Sr–Cl, 1 Mn–Cl | 1.44 | 0.664 | 0.479 | 0.479 |
| (100) | 72 | 152.0 | no | 2 Mn–Cl, 6 Eu–Cl, 12 Sr–Cl, 1 Co–Cl | 1.62 | 0.724 | 0.481 | 0.481 |
| (1 0 −2) | 72 | 198.4 | no | 18 Sr–Cl, 2 Mn–Cl, 6 Eu–Cl | 2.37 | 0.696 | 0.483 | 0.483 |
| (110) | 72 | 153.5 | no | 1 Mn–Cl, 14 Sr–Cl, 6 Eu–Cl | 1.94 | 0.732 | 0.484 | 0.484 |
| (001) | 36 | 53.4 | no | 1 Eu–Cl, 7 Sr–Cl | 0.92 | 0.660 | 0.486 | 0.485 |
| (0 1 −7) | 144 | 400.7 | no | 36 Sr–Cl, 12 Eu–Cl, 2 Mn–Cl | 2.09 | 0.598 | 0.487 | 0.487 |
| (111) | 72 | 152.1 | no | 13 Sr–Cl, 2 Mn–Cl, 2 Co–Cl, 5 Eu–Cl | 1.14 | 0.748 | 0.487 | 0.487 |
| (100) | 72 | 152.0 | no | 4 Eu–Cl, 14 Sr–Cl, 2 Mn–Cl | 1.68 | 0.735 | 0.488 | 0.488 |
| (113) | 72 | 198.5 | no | 16 Sr–Cl, 2 Mn–Cl, 7 Eu–Cl | 2.14 | 0.680 | 0.490 (cut to 40 steps, as more were rejected) | rejected |
| (1 0 −2) | 72 | 198.4 | no | 17 Sr–Cl, 2 Mn–Cl, 6 Eu–Cl | 2.21 | 0.689 | 0.494 (cut to 40 steps, as more were rejected) | rejected |
| (100) | 72 | 152.0 | no | 6 Eu–Cl, 13 Sr–Cl, 2 Mn–Cl | 1.57 | 0.767 | 0.503 | 0.503 |
| (0 1 −2) | 72 | 166.9 | no | 14 Sr–Cl, 3 Mn–Cl, 5 Eu–Cl, 1 Co–Cl | 1.67 | 0.670 | 0.503 | 0.503 |
| (111) | 72 | 152.1 | no | 13 Sr–Cl, 2 Mn–Cl, 6 Eu–Cl | 1.95 | 0.770 | 0.504 | 0.504 |
| (100) | 72 | 152.0 | no | 2 Co–Cl, 11 Sr–Cl, 3 Mn–Cl, 6 Eu–Cl | 1.11 | 0.764 | 0.505 (cut to 40 steps, as more were rejected) | rejected |
| (111) | 72 | 152.1 | no | 6 Eu–Cl, 14 Sr–Cl, 1 Mn–Cl | 1.94 | 0.700 | 0.505 | 0.505 |
| (0 1 −2) | 144 | 333.9 | no | 32 Sr–Cl, 12 Eu–Cl, 4 Mn–Cl, 2 Co–Cl | 2.58 | 0.851 | 0.509 | 0.509 |
| (0 1 −2) | 72 | 166.9 | no | 16 Sr–Cl, 6 Eu–Cl, 2 Mn–Cl, 1 Co–Cl | 2.58 | 0.851 | 0.509 | 0.510 |
| (100) | 72 | 152.0 | no | 5 Eu–Cl, 15 Sr–Cl, 1 Mn–Cl | 2.34 | 0.720 | 0.516 | 0.516 |
| (1 −1 5) | 144 | 340.1 | no | 30 Sr–Cl, 2 Mn–Cl, 14 Eu–Cl | 2.49 | 0.742 | 0.516 (cut to 40 steps, as more were rejected) | rejected |
| (012) | 72 | 156.2 | no | 12 Sr–Cl, 7 Eu–Cl, 2 Mn–Cl, 1 Co–Cl | 1.43 | 0.789 | 0.523 | 0.523 |
| (012) | 144 | 312.5 | no | 26 Sr–Cl, 12 Eu–Cl, 4 Mn–Cl, 2 Co–Cl | 1.73 | 0.822 | 0.523 (cut to 40 steps, as more were rejected) | rejected |
| (0 1 −2) | 144 | 333.9 | no | 10 Eu–Cl, 34 Sr–Cl, 4 Mn–Cl, 2 Co–Cl | 2.65 | 0.870 | 0.536 | 0.536 |
| (0 1 −2) | 72 | 166.9 | no | 7 Eu–Cl, 16 Sr–Cl, 1 Mn–Cl | 0.78 | 0.627 | 0.545 | 0.545 |
| (0 1 −1) | 72 | 135.8 | no | 4 Eu–Cl, 15 Sr–Cl, 1 Mn–Cl | 1.68 | 0.836 | 0.556 | 0.556 |
| (111) | 72 | 152.1 | no | 6 Eu–Cl, 15 Sr–Cl, 1 Mn–Cl | 2.16 | 0.830 | 0.572 | 0.572 |
| (101) | 72 | 153.4 | no | 17 Sr–Cl, 4 Eu–Cl, 1 Mn–Cl | 2.85 | 0.912 | 0.592 | 0.591 |
| (100) | 72 | 152.0 | no | 5 Eu–Cl, 16 Sr–Cl, 1 Mn–Cl | 2.23 | 0.856 | 0.595 | 0.595 |
| (0 1 −2) | 72 | 166.9 | no | 8 Eu–Cl, 15 Sr–Cl, 1 Mn–Cl | 2.78 | 0.859 | 0.611 | 0.599 |
| (001) | 36 | 53.4 | no | 8 Sr–Cl | 1.47 | 0.880 | 0.617 | 0.618 |
| (0 1 −7) | 144 | 400.7 | no | 43 Sr–Cl, 12 Eu–Cl, 1 Mn–Cl | 1.62 | 0.710 | 0.623 (cut to 40 steps, as more were rejected) | rejected |
| (113) | 72 | 198.5 | no | 22 Sr–Cl, 1 Mn–Cl, 7 Eu–Cl | 2.10 | 0.834 | 0.660 (cut to 15 steps, as more were rejected) | rejected |
| (0 1 −1) | 72 | 135.8 | no | 8 Eu–Cl, 11 Sr–Cl, 1 Mn–Cl | 2.26 | 0.980 | 0.682 | 0.678 |
| (012) | 72 | 156.2 | no | 17 Sr–Cl, 2 Mn–Cl, 4 Eu–Cl | 2.82 | 1.041 | 0.761 (cut to 40 steps, as more were rejected) | rejected |
| (012) | 72 | 156.2 | no | 19 Sr–Cl, 1 Mn–Cl, 4 Eu–Cl | 1.70 | 1.079 | 0.845 (cut to 15 steps, as more were rejected) | rejected |

A face's best cut is its lowest, though a tie within 5% goes to one with like sides, and then to the one with fewest atoms.

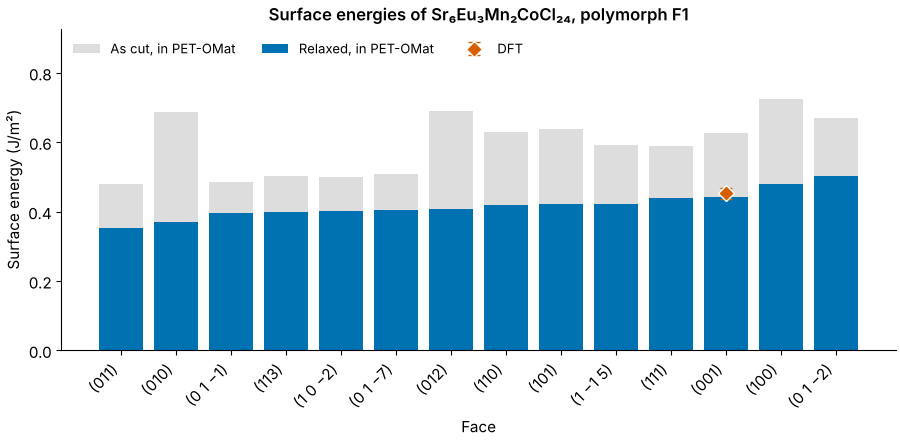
The energy of each face's best cut, before and after relaxing in PET-OMat, and in DFT for the faces that were run there, with their numerical errors where those are larger than the markers.

### The equilibrium shape

By Wulff's construction, the shape of least surface energy for its volume has each face at a distance from the centre in proportion to its γ. A face whose plane lies outside the others' doesn't appear. Where a slab's sides differ, both get their mean energy.

| Face | γ (J/m²) | Share of the area |
| --- | --- | --- |
| (011) | 0.353 | 15% |
| (010) | 0.371 | 8% |
| (0 1 −1) | 0.395 | 7% |
| (113) | 0.399 | 12% |
| (1 0 −2) | 0.402 | 13% |
| (0 1 −7) | 0.404 | 11% |
| (012) | 0.409 | 2% |
| (110) | 0.420 | 11% |
| (101) | 0.422 | 10% |
| (1 −1 5) | 0.422 | 5% |
| (111) | 0.441 | 2% |
| (001) | 0.441 | 2% |
| (100) | 0.481 | none |
| (0 1 −2) | 0.503 | none |

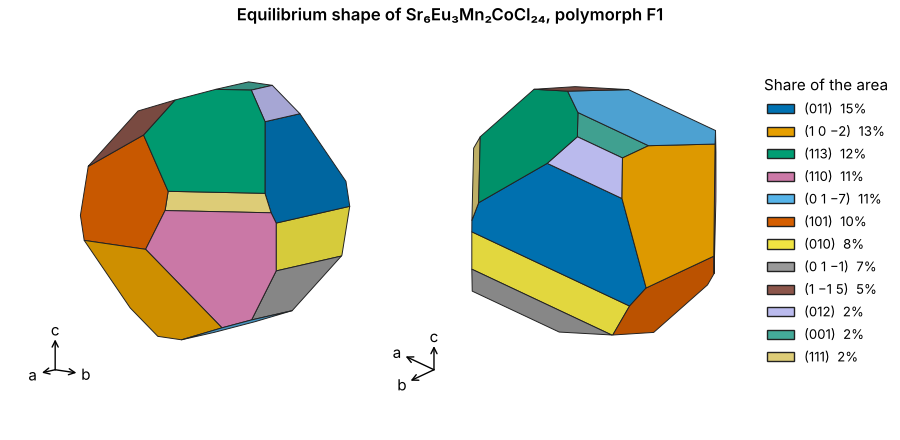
The equilibrium shape by Wulff's construction from PET-OMat's surface energies, seen from two directions. Faces that symmetry makes equal share a colour with their opposites, and the arrows are the cell's edges.

The mean over the area is Σ share × γ = 0.398 J/m², and the faces' spread about it is 6% of that. With the distances in units of γ, the shape has an area of 2.479 and a volume of 0.3292, so its shape factor A/V^(2/3) is 5.20, against (36π)^(1/3) = 4.84 for a sphere. The crystal has 26.21 Å³ an atom, so a particle whose volume is that of a cube of side L has a surface energy per atom of 24.87 meV/Å² × 5.20 × 26.21 Å³/L, which is 68 meV for 5 nm, 17 meV for 20 nm and 3 meV for 100 nm.

### Slabs in DFT

The face (001) is calculated in r²SCAN+rVV10+U, in VASP with a 600 eV cutoff. Each run starts from PET-OMat's slab. After each DFT point, the next geometry is the least of PET-OMat's energy with its slope corrected to DFT's forces, within 0.2 Å.

#### The (001) face

The slab has 36 atoms in 1 repeat of the crystal, and as cut is 17.5 Å thick between its outermost atoms, with 15.5 Å of vacuum. Its surface cell is 6.855 by 8.510 Å at 66.3°, with an area of 53.41 Å², and its k-mesh is 4×3×1. The cut breaks 8 Sr–Cl bonds in each surface cell. Its two sides differ, so a dipole correction is applied, and the energy is the mean of the two. The 13 atoms nearest the middle are held.

The crystal itself is calculated first, in a cell with the same surface vectors and a 4×3×2 mesh, so that errors of the mesh cancel. VASP printed:

```
  FREE ENERGIE OF THE ION-ELECTRON SYSTEM (eV)
  ---------------------------------------------------
  free  energy   TOTEN  =      -503.25881749 eV

  energy  without entropy=     -503.25881749  energy(sigma->0) =     -503.25881749

 POSITION                                       TOTAL-FORCE (eV/Angst)
 -----------------------------------------------------------------------------------
      5.23797      1.40030      9.64567         0.015037     -0.000083      0.236332
      5.56415      2.48274     12.95737         0.021535      0.027005      0.136301
      5.25952      2.74233      5.05598        -0.058308      0.018630      0.106242
      5.27856      4.47444      8.05765        -0.064557     -0.031491      0.267862
     11.29616      4.88681     15.15544        -0.018336     -0.043818     -0.055267
      8.43712      4.09083      0.70177        -0.094467      0.003547     -0.303491
      4.94959      5.56342     11.31419         0.039123      0.015338      0.137077
     11.19598      7.84352     13.50354         0.153981      0.111689      0.045633
      8.71701      6.00709      3.48606        -0.107215     -0.011716     -0.153751
      8.66109      7.44740      6.58756         0.012475      0.035242      0.229437
     12.52048      8.14969     16.74332        -0.040853      0.169324     -0.170705
      5.23432      1.36019      1.94137         0.032441     -0.063610     -0.324370
      4.91411      4.71394      0.41450         0.080041      0.030519     -0.298475
      5.26253      5.82972      3.59299         0.068042      0.035984     -0.150640
      7.86795      6.55151     14.24674         0.039703      0.062111     -0.092721
      5.56091      1.16267     16.42559         0.046195     -0.024066     -0.247863
      5.24362      7.57463      6.53368         0.025730      0.009120      0.236694
      8.66890      1.16203      9.76284         0.012481      0.002253      0.213032
      1.82464      1.09135      2.06578         0.048041     -0.036719     -0.353749
      8.64715      2.88145      5.00022         0.051395     -0.021047      0.098061
      9.09023      3.28050     12.67625        -0.047294     -0.174712      0.090859
      7.76135      3.59051     15.91202         0.132023     -0.148997     -0.124538
      8.67373      4.31578      8.15737         0.026802     -0.021802      0.242178
      8.46329      6.16465     11.04888        -0.028885      0.016708      0.135830
     10.01107      5.56344     13.12543        -0.101647     -0.026160     -0.150441
      6.57044      5.86723     16.24135        -0.112721      0.060194      0.358717
      6.93879      1.82595     14.69046        -0.217738      0.023984      0.089199
      3.53857      2.06483      7.38904        -0.005791      0.001449     -0.312105
     10.37692      6.72149      8.91584         0.010151     -0.040556     -0.408793
      6.90066      8.40533     12.12008        -0.009352     -0.076914     -0.328537
      6.98304      3.56728     10.58804         0.047879      0.045196     -0.467105
      6.97352      6.70278      1.11358         0.044980     -0.026906      0.541171
     10.33567      3.02349     17.25061        -0.007872      0.090889      0.479899
      3.53519      3.59016      2.76458         0.003982     -0.009437      0.329160
      6.97715      5.16241      5.82769         0.012910     -0.010197     -0.140170
      6.96289      0.46253      4.26977        -0.009908      0.009049      0.109039
 -----------------------------------------------------------------------------------
    total drift:                               -0.001465      0.004844      0.002805
```

Its 36 atoms have −503.2588 eV, or −13.97941 eV each, and its largest force is 0.544 eV/Å. Those leftover forces are taken off the slab's, and the work that they do is added back to its energy, so that only the face moves the atoms.

The slab's point 1:

```
       N       E                     dE             d eps       ncg     rms          rms(c)
DAV:   1    -0.500161639681E+03   -0.50016E+03   -0.27337E-03 10800   0.245E-01    0.103E-01
DAV:   2    -0.500161678166E+03   -0.38485E-04   -0.38581E-04  5730   0.608E-02    0.107E-01
DAV:   3    -0.500161698698E+03   -0.20532E-04   -0.13136E-04  6315   0.827E-02    0.121E-01
DAV:   4    -0.500161683764E+03    0.14935E-04   -0.12909E-04  6615   0.271E-01    0.544E-02
DAV:   5    -0.500161689368E+03   -0.56046E-05   -0.52354E-05  5940   0.327E-02
   1 F= -.50016169E+03 E0= -.50016169E+03  d E =-.786637E-09  mag=    34.0000

  FREE ENERGIE OF THE ION-ELECTRON SYSTEM (eV)
  ---------------------------------------------------
  free  energy   TOTEN  =      -500.16168937 eV

  energy  without entropy=     -500.16168937  energy(sigma->0) =     -500.16168937

 dipolmoment           0.000000      0.000000      0.327305 electrons x Angstroem

 POSITION                                       TOTAL-FORCE (eV/Angst)
 -----------------------------------------------------------------------------------
      1.96093      1.65219      7.82210        -0.007741      0.002485      0.015953
      8.81494      6.33193      8.93310        -0.081856      0.011095     -0.072874
      5.25458      5.62884      9.35738         0.129265     -0.016110     -0.059030
      2.48383      3.32030     10.95624        -0.130661     -0.212744     -0.085062
      5.62917      2.30441     10.74278         0.007338      0.018792     -0.094526
      1.00790      0.05664     11.62178         0.209818      0.076511     -0.053383
      7.90184      6.52664     12.20489         0.120660      0.067925     -0.292900
      4.56005      4.84398     13.12199        -0.128095     -0.043703     -0.279102
      7.76135      3.59051     13.87917         0.041265     -0.253383     -0.097819
      5.56091      1.16267     14.39275         0.016862      0.018175     -0.348900
      2.24555      0.35756     14.71047         0.025891      0.172231     -0.026069
      8.33483      5.89386     16.04677         0.104835      0.035236     -0.300743
      5.00319      5.27076     16.33404        -0.123879     -0.008561     -0.257360
      1.80039      2.54011     17.57364         0.017812     -0.038398     -0.345512
      5.24536      2.27127     17.69805         0.085663     -0.032635     -0.428435
      5.28308      7.18702     19.11833        -0.107642     -0.195466     -0.360235
      8.68325      7.00964     19.22525         0.054347      0.133360      0.030015
      5.25066      4.05850     20.63671         0.047374     -0.028966     -0.078441
      1.83026      3.88623     20.71117        -0.055192      0.001742     -0.059067
      4.91646      1.23123     22.45981         0.024350     -0.010448      0.020595
      1.48237      0.81196     22.00332         0.041775      0.050526      0.008708
      8.47708      5.75529     23.70820        -0.088337     -0.023912     -0.010525
      5.00928      5.34454     23.89664         0.026562     -0.022398     -0.030501
      1.24935      1.88419     25.31603         0.033243      0.033205     -0.048435
      3.32262      5.66558     10.99437        -0.072200     -0.027560      0.209006
      6.57044      5.86723     14.20850         0.002303      0.142101      0.387228
      6.89219      1.85403     12.63990        -0.218008      0.074908      0.345757
      7.40528      3.77634      8.99321         0.028895      0.058295     -0.029794
      3.37283      0.42317      9.97690        -0.030247     -0.068121      0.049541
      3.48102      3.02349     15.21776        -0.012430      0.109905      0.455895
      0.11931      0.09058     16.74585         0.125152     -0.061174      0.584196
      6.98313      3.31138     23.05836        -0.015059     -0.001361      0.075134
      6.45255      7.76910     24.22319        -0.020256     -0.021572      0.037213
      6.95591      4.77009     18.39685        -0.051118      0.025337      0.386774
      3.52004      1.62780     19.85106        -0.003397      0.016273      0.476151
      3.45896      6.17905     21.46193         0.002708      0.018411      0.276546
 -----------------------------------------------------------------------------------
    total drift:                               -0.005633      0.000941      0.009791
```

The slab's point 2:

```
       N       E                     dE             d eps       ncg     rms          rms(c)
DAV:   1    -0.500170556536E+03   -0.50017E+03   -0.35282E-03 11250   0.325E-01    0.715E-02
DAV:   2    -0.500170584734E+03   -0.28198E-04   -0.29115E-04  6120   0.607E-02    0.594E-02
DAV:   3    -0.500170587243E+03   -0.25093E-05   -0.63031E-05  6195   0.709E-02    0.536E-02
DAV:   4    -0.500170585808E+03    0.14354E-05   -0.31742E-05  5040   0.132E-01    0.318E-02
DAV:   5    -0.500170585822E+03   -0.14326E-07   -0.19924E-05  4860   0.108E-01
   1 F= -.50017059E+03 E0= -.50017059E+03  d E =-.181656E-15  mag=    34.0000

  FREE ENERGIE OF THE ION-ELECTRON SYSTEM (eV)
  ---------------------------------------------------
  free  energy   TOTEN  =      -500.17058582 eV

  energy  without entropy=     -500.17058582  energy(sigma->0) =     -500.17058582

 dipolmoment           0.000000      0.000000     -0.020222 electrons x Angstroem
```

The slab's point 3, which is its lowest:

```
       N       E                     dE             d eps       ncg     rms          rms(c)
DAV:   1    -0.500177918149E+03   -0.50018E+03   -0.81355E-03 11775   0.337E-01    0.131E-01
DAV:   2    -0.500177973391E+03   -0.55243E-04   -0.66921E-04  6915   0.678E-02    0.119E-01
DAV:   3    -0.500177981962E+03   -0.85705E-05   -0.66506E-05  5895   0.725E-02    0.923E-02
DAV:   4    -0.500178004138E+03   -0.22176E-04   -0.30809E-05  4665   0.100E-01    0.427E-02
DAV:   5    -0.500178005764E+03   -0.16264E-05   -0.16931E-05  5025   0.437E-02
   1 F= -.50017801E+03 E0= -.50017801E+03  d E =-.130497E-22  mag=    34.0000

  FREE ENERGIE OF THE ION-ELECTRON SYSTEM (eV)
  ---------------------------------------------------
  free  energy   TOTEN  =      -500.17800576 eV

  energy  without entropy=     -500.17800576  energy(sigma->0) =     -500.17800576

 dipolmoment           0.000000      0.000000      0.088225 electrons x Angstroem

 POSITION                                       TOTAL-FORCE (eV/Angst)
 -----------------------------------------------------------------------------------
      1.84839      1.58639      7.79169         0.011199      0.003860      0.120893
      8.67911      6.25377      8.89042        -0.020471      0.023226      0.084177
      5.13628      5.59148      9.28651         0.028005      0.001195      0.105960
      2.36363      3.26197     10.89972        -0.053376     -0.163784      0.058811
      5.54128      2.24060     10.72257         0.012890     -0.001504      0.057938
      0.92420      0.01416     11.63099         0.155396      0.114610      0.034170
      7.86476      6.49687     12.17008         0.070645      0.060530     -0.137102
      4.55425      4.78837     13.06172        -0.042835     -0.034022     -0.091291
      7.76135      3.59051     13.87917         0.014341     -0.237115     -0.084930
      5.56091      1.16267     14.39275        -0.020770     -0.006175     -0.329915
      2.24555      0.35756     14.71047         0.030151      0.123290     -0.055136
      8.33483      5.89386     16.04677         0.109615      0.040502     -0.292503
      5.00319      5.27076     16.33404        -0.132500     -0.001114     -0.342638
      1.80039      2.54011     17.57364         0.063468     -0.064641     -0.290366
      5.24536      2.27127     17.69805        -0.027785     -0.103514     -0.296688
      5.28308      7.18702     19.11833        -0.068585     -0.159454     -0.220313
      8.68325      7.00964     19.22525         0.040110      0.176239      0.157128
      5.23918      4.03846     20.58156         0.043802     -0.025861      0.081819
      1.78775      3.84755     20.69618        -0.053235      0.017038      0.085030
      4.58203      1.55811     22.72223         0.042644     -0.023715      0.006420
      1.25027      0.83168     22.00105        -0.058255      0.024424      0.085448
      8.23422      5.93044     23.45936        -0.069362      0.005468      0.125108
      4.82261      5.33334     23.88681         0.023026     -0.005084      0.159602
      1.16260      2.04679     25.37092         0.013579      0.008878      0.061042
      3.24227      5.61023     11.00069        -0.098041     -0.030743     -0.076813
      6.57044      5.86723     14.20850        -0.097410      0.090023      0.309696
      6.86036      1.87568     12.62809        -0.205383      0.011099      0.146642
      7.26186      3.70731      8.95810         0.122379      0.083080     -0.188988
      3.25780      0.36124      9.99274         0.018295     -0.032552     -0.237845
      3.48102      3.02349     15.21776        -0.010076      0.092686      0.436797
      0.11931      0.09058     16.74585         0.122878     -0.009835      0.538917
      6.87667      3.36552     23.12251        -0.028947      0.013379     -0.260796
      2.75352      0.02328     24.26597         0.095036      0.008709     -0.070174
      6.95591      4.77009     18.39685        -0.010743      0.001966      0.228933
      3.51451      1.62504     19.93160        -0.010549      0.015796      0.167429
      3.44201      6.10506     21.44531        -0.009134     -0.016886     -0.076463
 -----------------------------------------------------------------------------------
    total drift:                                0.024299      0.031391      0.068091

 magnetization (x)

# of ion       s       p       d       f       tot
--------------------------------------------------
    1        0.000   0.000   0.000   0.000   0.000
    2        0.002   0.011   0.000   0.000   0.014
    3        0.003   0.012   0.000   0.000   0.015
    4        0.003   0.016   0.000   0.000   0.019
    5        0.003   0.021   0.000   0.000   0.024
    6        0.006   0.027   0.000   0.000   0.033
    7        0.005   0.018   0.000   0.000   0.023
    8        0.005   0.019   0.000   0.000   0.024
    9        0.006   0.028   0.000   0.000   0.033
   10        0.003   0.029   0.000   0.000   0.032
   11        0.003   0.013   0.000   0.000   0.016
   12        0.002   0.008   0.000   0.000   0.010
   13        0.002   0.005   0.000   0.000   0.007
   14       -0.001  -0.008   0.000   0.000  -0.009
   15       -0.001  -0.008   0.000   0.000  -0.009
   16       -0.001  -0.012   0.000   0.000  -0.013
   17       -0.001  -0.014   0.000   0.000  -0.016
   18       -0.001  -0.015   0.000   0.000  -0.017
   19       -0.001  -0.014   0.000   0.000  -0.016
   20       -0.000  -0.005   0.000   0.000  -0.006
   21       -0.001  -0.009   0.000   0.000  -0.010
   22       -0.001  -0.006   0.000   0.000  -0.007
   23       -0.001  -0.006   0.000   0.000  -0.006
   24       -0.000  -0.000   0.000   0.000  -0.000
   25        0.021   0.019   4.461   0.000   4.501
   26        0.021   0.020   4.455   0.000   4.495
   27        0.013   0.020   2.645  -0.000   2.678
   28        0.001   0.000   0.001   0.000   0.002
   29        0.001   0.001   0.003   0.000   0.005
   30        0.001   0.000   0.003   0.000   0.005
   31        0.001   0.000   0.002   0.000   0.003
   32        0.000  -0.000   0.000   0.000   0.000
   33        0.000  -0.000   0.000   0.000   0.001
   34       -0.026  -0.178   0.015   6.786   6.597
   35       -0.026  -0.178   0.015   6.790   6.600
   36       -0.026  -0.178   0.016   6.782   6.594
--------------------------------------------------
tot          0.016  -0.366  11.615  20.360  31.624
```

For each point the relaxation's driver returned the following. Its force is the largest on a free atom, after the crystal's are taken off.

| Point | Energy (eV) | Work added back (eV) | Largest force (eV/Å) | Surface energy (J/m²) | Expected further fall (J/m²) | Electronic cycles |
| --- | --- | --- | --- | --- | --- | --- |
| 1 | −500.1617 | 0.0779 | 0.409 | 0.4762 | 0.0227 | 5 |
| 2 | −500.1706 | −0.0422 | 0.146 | 0.4568 | 0.0042 | 5 |
| 3 | −500.1780 | −0.0603 | 0.075 | 0.4530 | 0.0012 | 5 |

At the lowest point, γ = (E_slab + W − N e_crystal)/2A = (−500.1780 + (−0.0603) − 36 × (−13.97941))/(2 × 53.41) = 0.02828 eV/Å², or 0.453 J/m². PET-OMat gave 0.441. The largest force on a held atom is 0.55 eV/Å. The relaxation ends here, since a further step is expected to gain under 0.004 J/m².

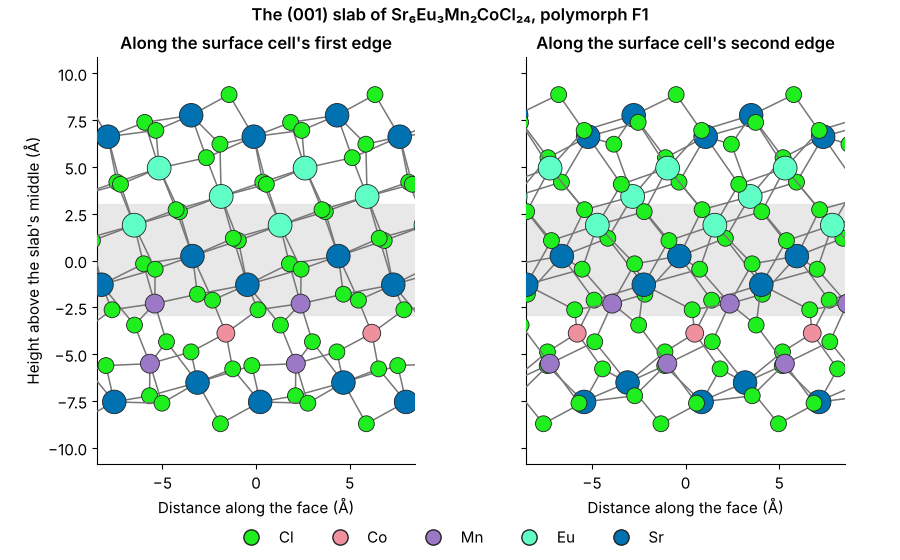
The (001) slab at its lowest point in DFT, seen edge on from two directions, with vacuum above and below. The grey band spans the atoms that were held where the crystal has them.

To test the thickness, the same cut is relaxed in PET-OMat with more repeats and a deeper skin of free atoms, in the cut's own symmetry. It returned:

| Atoms | Thickness (Å) | Energy (eV) | Crystal's energy per atom (eV) | γ (J/m²) |
| --- | --- | --- | --- | --- |
| 36 | 17.55 | −189.0289 | −5.332507 | 0.4412 |
| 72 | 35.21 | −381.0868 | −5.332507 | 0.4280 |
| 108 | 52.88 | −573.0712 | −5.332507 | 0.4259 |

To test the mesh, the first point is run again on 5×4×1, with the crystal on 5×4×2. The crystal's energy and then the slab's:

```
  FREE ENERGIE OF THE ION-ELECTRON SYSTEM (eV)
  ---------------------------------------------------
  free  energy   TOTEN  =      -503.25906702 eV

  energy  without entropy=     -503.25906702  energy(sigma->0) =     -503.25906702

  FREE ENERGIE OF THE ION-ELECTRON SYSTEM (eV)
  ---------------------------------------------------
  free  energy   TOTEN  =      -500.16190890 eV

  energy  without entropy=     -500.16190890  energy(sigma->0) =     -500.16190890
```

With 0.0754 eV of work added back, they give 0.4758 J/m² against 0.4762, a change of −0.0004.

Once relaxed it has Cl outermost. The atom that moved most is Cl 20, by 1.05 Å. The atoms are numbered in the order of VASP's output. In the table x and y lie in the face and z is the height above the slab's middle, all in Å. The move is from the atom's place in the crystal, and a positive outward move is away from the middle. Neighbours are counted out to the bonds' cutoffs.

| Atom | x | y | z | Move | Outward | Neighbours in the crystal, as cut and relaxed |
| --- | --- | --- | --- | --- | --- | --- |
| Cl 1 | 1.848 | 1.586 | −8.712 | 0.430 | −0.062 | 4, 2, 2 |
| Cl 2 | 8.679 | 6.254 | −7.614 | 0.265 | +0.126 | 4, 3, 3 |
| Cl 3 | 5.136 | 5.591 | −7.217 | 0.189 | −0.005 | 4, 3, 3 |
| Cl 4 | 2.364 | 3.262 | −5.604 | 0.287 | −0.256 | 3, 3, 3 |
| Cl 5 | 5.541 | 2.241 | −5.781 | 0.316 | +0.202 | 3, 3, 3 |
| Cl 6 | 0.924 | 0.014 | −4.873 | 0.165 | −0.160 | 3, 3, 3 |
| Cl 7 | 7.865 | 6.497 | −4.334 | 0.070 | +0.044 | 3, 3, 3 |
| Cl 8 | 4.554 | 4.788 | −3.442 | 0.162 | +0.061 | 3, 3, 3 |
| Cl 9 | 7.761 | 3.591 | −2.625 | held |  | 3, 3, 3 |
| Cl 10 | 5.561 | 1.163 | −2.111 | held |  | 3, 3, 3 |
| Cl 11 | 2.246 | 0.358 | −1.793 | held |  | 3, 3, 3 |
| Cl 12 | 8.335 | 5.894 | −0.457 | held |  | 4, 4, 4 |
| Cl 13 | 5.003 | 5.271 | −0.170 | held |  | 4, 4, 4 |
| Cl 14 | 1.800 | 2.540 | 1.070 | held |  | 4, 4, 4 |
| Cl 15 | 5.245 | 2.271 | 1.194 | held |  | 4, 4, 4 |
| Cl 16 | 5.283 | 7.187 | 2.614 | held |  | 4, 4, 4 |
| Cl 17 | 8.683 | 7.010 | 2.721 | held |  | 4, 4, 4 |
| Cl 18 | 5.239 | 4.038 | 4.078 | 0.062 | −0.051 | 4, 4, 4 |
| Cl 19 | 1.788 | 3.848 | 4.192 | 0.084 | +0.008 | 4, 4, 4 |
| Cl 20 | 4.582 | 1.558 | 6.218 | 1.050 | +0.556 | 4, 4, 3 |
| Cl 21 | 1.250 | 0.832 | 5.497 | 0.598 | −0.219 | 4, 4, 4 |
| Cl 22 | 8.234 | 5.930 | 6.955 | 0.588 | −0.231 | 4, 3, 3 |
| Cl 23 | 4.823 | 5.333 | 7.383 | 0.458 | +0.097 | 4, 3, 3 |
| Cl 24 | 1.163 | 2.047 | 8.867 | 0.839 | +0.093 | 4, 2, 2 |
| Mn 25 | 3.242 | 5.610 | −5.503 | 0.134 | +0.092 | 6, 6, 6 |
| Mn 26 | 6.570 | 5.867 | −2.295 | held |  | 6, 6, 6 |
| Co 27 | 6.860 | 1.876 | −3.876 | 0.097 | +0.030 | 4, 4, 4 |
| Sr 28 | 7.262 | 3.707 | −7.546 | 0.510 | −0.403 | 8, 5, 5 |
| Sr 29 | 3.258 | 0.361 | −6.511 | 0.349 | +0.094 | 8, 7, 7 |
| Sr 30 | 3.481 | 3.023 | −1.286 | held |  | 8, 8, 8 |
| Sr 31 | 0.119 | 0.091 | 0.242 | held |  | 8, 8, 8 |
| Sr 32 | 6.877 | 3.366 | 6.619 | 0.178 | +0.101 | 8, 7, 7 |
| Sr 33 | 2.754 | 0.023 | 7.762 | 0.824 | −0.282 | 8, 5, 5 |
| Eu 34 | 6.956 | 4.770 | 1.893 | held |  | 8, 8, 8 |
| Eu 35 | 3.515 | 1.625 | 3.428 | 0.037 | +0.030 | 8, 8, 8 |
| Eu 36 | 3.442 | 6.105 | 4.941 | 0.258 | −0.015 | 8, 8, 7 |

These are the cut slab's bonds that have an atom within 2 Å of the outermost ones, with the same pairs of atoms after relaxing.

| Bond | Count | Mean and range as cut (Å) | Relaxed (Å) |
| --- | --- | --- | --- |
| Mn–Cl | 2 | 2.604 (2.55 to 2.66) | 2.589 (2.55 to 2.62) |
| Sr–Cl | 16 | 3.026 (2.90 to 3.54) | 2.883 (2.79 to 3.07) |
| Eu–Cl | 2 | 2.945 (2.89 to 3.00) | 2.899 (2.89 to 2.91) |

No surface stress is taken from this slab, since a held atom is under more than 0.5 eV/Å or has lost a neighbour.

By Tersoff and Hamann's rule, an STM's current follows the density of the states between the Fermi level and the bias, at the tip. The tip is set to follow the density that those states have on average 2.5 Å above the outermost atom, or 8 times their largest near 5 Å if that is more. From VASP's partial densities the program returned:

| States | Window on the slab's zero (eV) | Levels in it | Density followed (e/Å³) | Lowest and highest tip (Å) | Corrugation (Å) |
| --- | --- | --- | --- | --- | --- |
| filled | −0.19 to 0.32 | 147 | 6.73e−05 | −1.85 and 0.58 | at least 2.43 |

The tip is kept between −2.0 and 5 Å. An image that rests on few levels depends on the k-mesh. Narrow numerical spikes, at 1 grid point, were replaced by the median around them. A crystal with a gap would have to be doped, or be a thin film on a conductor, to be imaged.

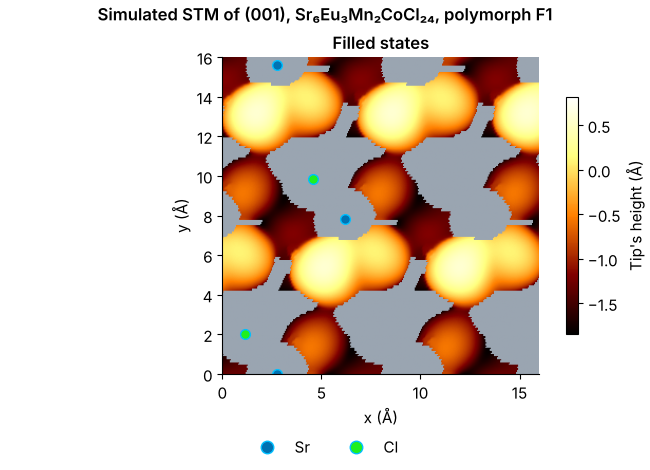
The (001) slab's upper side in a simulated constant-current STM, from its filled states within 0.5 eV of the gap. Heights are from the outermost atom, and the atoms within 1.2 Å of that are marked in the left half. In the grey areas the tip came within 1.5 Å of an atom, or within 0.15 Å of its lowest allowed height, before it reached that current, and gaps of under about 1 Å between such areas are grey too. The tip is a point, so it sinks into hollows that a real tip couldn't enter, and negative heights exaggerate the contrast.

### What the slabs give

| Face | DFT (J/m²) | PET-OMat (J/m²) | Ratio | 2γ in DFT (meV/Å²) |
| --- | --- | --- | --- | --- |
| (001) | 0.453 | 0.441 | 1.03 | 56.6 |

The errors of (001) in J/m² are 0.001 for further relaxation, 0.015 for the thickness and 0.000 for the mesh, which combine as √(0.001² + 0.015² + 0.000²) = 0.015. The error bars cover further relaxation, the thickness and the mesh. They don't cover any difference between the slab's and the crystal's filling of the orbitals or the functional's own error.

The least work that parts the crystal along (001) is that of making two faces, 2γ = 0.906 J/m². A real crack takes more.

### The slabs' thickness

Low cuts with no value in DFT are relaxed again in PET-OMat, and then with more repeats and a deeper skin of free atoms. They aren't shaken, so they can lie above the ranking's values. It returned:

| Face | Atoms | Thickness (Å) | Energy (eV) | Crystal's energy per atom (eV) | γ (J/m²) |
| --- | --- | --- | --- | --- | --- |
| (011) | 72 | 13.35 | −378.2395 | −5.332487 | 0.3531 |
| (011) | 108 | 20.65 | −570.2855 | −5.332487 | 0.3484 |

### Other orderings of this polymorph

Each of these is ranked in the same way, and the faces below are calculated in DFT. Its indices refer to its own conventional cell, so they needn't name the same plane.

#### F1-1

It stands for 22% of the weight, and its P1 cell has a = 6.844, b = 8.472 and c = 18.026 Å, α = 82.2°, β = 79.3° and γ = 66.8°. In PET-OMat its faces have (011) 0.349, (010) 0.364, (1 0 −2) 0.393, (0 1 −7) 0.398, (0 1 −1) 0.398, (113) 0.399, (012) 0.405, (100) 0.410, (110) 0.426, (001) 0.428, (101) 0.435, (0 1 −2) 0.443, (1 −1 5) 0.443 and (111) 0.464 J/m².

##### The (011) face of F1-1

The slab has 72 atoms in 2 repeats of the crystal, and as cut is 13.3 Å thick between its outermost atoms, with 15.5 Å of vacuum. Its surface cell is 6.844 by 18.850 Å at 90.1°, with an area of 129.00 Å², and its k-mesh is 4×2×1. The cut breaks 3 Eu–Cl bonds, 4 Mn–Cl bonds and 8 Sr–Cl bonds in each surface cell. For speed the projectors are applied in real space, here and in the crystal's run. Its two sides differ, so a dipole correction is applied, and the energy is the mean of the two. The 24 atoms nearest the middle are held.

The crystal itself is calculated first, in a cell with the same surface vectors and a 4×2×3 mesh, so that errors of the mesh cancel. VASP printed:

```
  FREE ENERGIE OF THE ION-ELECTRON SYSTEM (eV)
  ---------------------------------------------------
  free  energy   TOTEN  =      -503.34497929 eV

  energy  without entropy=     -503.34497929  energy(sigma->0) =     -503.34497929

 POSITION                                       TOTAL-FORCE (eV/Angst)
 -----------------------------------------------------------------------------------
      4.97144      2.94941      0.99835         0.003631      0.107117     -0.049887
      4.89718     19.27460      3.42883         0.002334      0.109549     -0.036178
      5.86578      6.85554      0.74223        -0.179843     -0.052641     -0.132720
      5.19069      5.59132      3.61811        -0.056628      0.039943     -0.022707
      4.83639     17.01827      6.07356        -0.025429      0.092761     -0.090443
      1.93924     11.71797      0.84134         0.028162     -0.190363      0.114908
      4.85436      2.95834      5.80606         0.009965      0.115365     -0.041001
      1.53571     16.78169      1.15297        -0.046114      0.160694     -0.025825
      2.36237     10.59656      3.83519         0.008820     -0.154004      0.160753
      7.93003      7.68755      5.30884         0.056008      0.099573      0.157351
      8.37531     14.27327      3.53896        -0.053150     -0.006442      0.024222
      7.93166     12.45970      6.57892        -0.026939     -0.261149      0.054655
      5.28746     12.25045      1.41868        -0.031881     -0.154531      0.051015
      5.73495      9.42097      2.96627         0.024295     -0.239694      0.024398
      4.93596     16.69825      1.05156         0.066060      0.170861     -0.025159
      4.91537     14.49672      3.78282         0.086102     -0.018834     -0.002406
      4.58036      8.18846      5.94865        -0.016769      0.031677     -0.053841
      1.55526      2.78226      0.85436        -0.014216      0.132306     -0.059446
      4.57896     11.85672      5.95284        -0.144656     -0.363085      0.172156
      2.34706      7.97663      1.68473        -0.081868     -0.187249      0.005173
      8.31782     19.34523      3.50118        -0.007083      0.107678     -0.042181
      8.27737     16.83426      5.95708        -0.001756      0.108585     -0.084949
      1.69245      5.14483      3.18111         0.044051      0.010697     -0.025786
      8.30333      3.07340      5.92127         0.004204      0.112916     -0.044743
      3.66246     10.05066      1.61773         0.119270      0.378670     -0.196175
      7.02562      7.25221      3.00963         0.072917      0.106049      0.036171
      3.15307     10.00597      5.92041         0.233731      0.254167     -0.097649
      3.30724      5.33040      0.71744         0.009154     -0.110380      0.144846
      3.17535      5.58765      5.77907        -0.046570     -0.291665      0.061668
      3.15320     19.42101      5.92549        -0.000786     -0.231052      0.101565
      6.61510     16.86512      3.55077         0.001750     -0.140167      0.053930
      3.22446      0.41025      0.99441         0.009102     -0.273757      0.086023
      6.63101      2.93093      3.41849        -0.001659     -0.236471      0.092619
      6.63939     12.00225      3.98358         0.027169      0.364574     -0.253438
      3.24314     14.33222      1.14224         0.013614      0.040427      0.023506
      3.19312     14.43425      6.10888        -0.084992      0.367878     -0.080425
 -----------------------------------------------------------------------------------
    total drift:                                0.001788      0.028303      0.013359
```

Its 36 atoms have −503.3450 eV, or −13.98180 eV each, and its largest force is 0.445 eV/Å. Those leftover forces are taken off the slab's, and the work that they do is added back to its energy, so that only the face moves the atoms.

The slab's point 1:

```
       N       E                     dE             d eps       ncg     rms          rms(c)
DAV:   1    -0.100046696941E+04   -0.10005E+04   -0.15084E-04  8745   0.101E-01    0.124E-02
DAV:   2    -0.100046697241E+04   -0.29958E-05   -0.56066E-05  7575   0.661E-02    0.133E-02
DAV:   3    -0.100046697612E+04   -0.37138E-05   -0.41058E-05  6990   0.572E-02    0.148E-02
DAV:   4    -0.100046698023E+04   -0.41101E-05   -0.36557E-05  6795   0.514E-02    0.164E-02
DAV:   5    -0.100046698391E+04   -0.36776E-05   -0.32332E-05  6840   0.505E-02
   1 F= -.10004670E+04 E0= -.10004670E+04  d E =-.268029E-60  mag=    36.0000

  FREE ENERGIE OF THE ION-ELECTRON SYSTEM (eV)
  ---------------------------------------------------
  free  energy   TOTEN  =     -1000.46698391 eV

  energy  without entropy=    -1000.46698391  energy(sigma->0) =    -1000.46698391

 dipolmoment           0.000000      0.000000      0.147453 electrons x Angstroem

 POSITION                                       TOTAL-FORCE (eV/Angst)
 -----------------------------------------------------------------------------------
      6.00913      9.39392      7.55788        -0.073552      0.015790     -0.098623
      1.24436      5.39115      7.94373         0.073394      0.034955      0.028514
      4.86855      0.43700      8.09745         0.044602      0.093509      0.029453
      1.39571      0.49042      8.15723        -0.050906      0.095410      0.031046
      1.47912     14.41875      8.32646        -0.035078     -0.023208     -0.039131
      4.81054      5.47965      8.12948        -0.092088     -0.018799      0.027246
      4.96967     14.39333      8.38405         0.039119     -0.025486     -0.019686
      2.31091     10.63000      8.52826         0.147632     -0.219096      0.057139
      1.18900      7.81963     10.23532         0.131660      0.124143      0.136717
      4.79147      2.97429     10.62374         0.009437      0.122350     -0.020390
      1.43198      3.05680     10.65989         0.008901      0.123843     -0.028153
      4.64355      8.11019     10.55829        -0.096764      0.121187     -0.036220
      4.57756     11.77385     10.71738        -0.148924     -0.402095      0.171370
      1.44512     16.87720     10.78749         0.016842      0.071772     -0.090613
      4.79629     16.98529     10.83382        -0.008949      0.062829     -0.081697
      1.09180     12.44774     11.36257         0.001401     -0.254272      0.047101
      2.36585      9.56863     12.80231         0.132686     -0.070006     -0.403784
      5.28293     14.43107     12.90142        -0.046835     -0.214455     -0.002922
      4.89895      5.49535     12.91444        -0.089249      0.179085     -0.218509
      1.47151      5.66250     13.05843        -0.019860      0.040506     -0.110036
      1.45413      0.56135     13.11164         0.120995      0.241599     -0.056810
      4.89750      0.64479     13.21305        -0.071532      0.127100     -0.117765
      1.78753     14.96354     13.47876         0.009335     -0.186077     -0.002944
      5.69076     10.68972     13.74481        -0.060571     -0.194405      0.008042
      2.23502     12.13407     15.02635         0.024374     -0.232224      0.051640
      5.03615      7.85792     15.24118         0.080586      0.031355      0.018351
      1.41535      3.13769     15.48891        -0.029758      0.151323      0.023225
      4.83599      3.20833     15.56126         0.050568     -0.005871      0.120441
      4.87538     16.98636     15.59904        -0.041941      0.082854     -0.066435
      1.69077      8.30441     15.67819        -0.121648      0.041362      0.070005
      1.41545     17.20982     15.84289         0.123349     -0.052196     -0.036161
      5.70607     13.30966     15.89527         0.046780     -0.080004      0.420792
      4.42837     10.38445     17.36235         0.060572      0.095077      0.129482
      1.33523      5.69199     17.86121         0.016692      0.111206     -0.035345
      4.82581      5.78014     17.91940        -0.002222      0.106582     -0.041206
      1.06761     10.94496     18.02811        -0.008663     -0.002995     -0.060773
      1.08080     14.58554     18.10220        -0.142240     -0.377794      0.149495
      4.79111      0.63641     18.12038         0.011816      0.098686     -0.075423
      1.33492      0.88661     18.05924        -0.023391      0.081170     -0.085692
      4.31510     15.46622     18.60652         0.004048     -0.167663     -0.034054
      5.55793     12.42264     20.08181        -0.088166     -0.032670     -0.007106
      1.22457     17.34436     20.54496        -0.018076     -0.036429      0.051615
      1.45703      8.28520     20.35668         0.006333      0.134129     -0.090478
      4.81888      8.30278     20.41913        -0.010136      0.115066     -0.099441
      4.72622      3.33144     20.50477         0.040753      0.173306     -0.082762
      1.36844      3.39613     20.61672        -0.040491      0.172262     -0.083437
      4.44314     17.58450     21.43282         0.143041      0.002771      0.050475
      2.50280     13.60594     21.34552        -0.106936     -0.536578      0.078656
      6.42486      7.27585      8.47642         0.013547     -0.114784     -0.176973
      0.16253     12.76375     13.67780         0.097471      0.426071     -0.147918
      3.52569      9.96530     15.06971         0.061141      0.042929     -0.032028
      3.07378     15.73523     20.69264         0.003355      0.330983     -0.042332
      3.05504      9.97392     10.57687         0.235654      0.215548     -0.052552
      6.43580     12.71984     18.03155         0.213044      0.221342     -0.083041
      6.53349      2.90667      8.36549        -0.016630     -0.257175      0.003150
      6.56011     16.85357      8.53744         0.011614     -0.062897      0.063821
      3.08815      5.56667     10.49664        -0.051311     -0.327627      0.018308
      3.12921      0.53663     10.56380        -0.001814     -0.218852      0.034503
      6.65094      8.04350     12.77751        -0.097495     -0.000270      0.522208
      6.56815      3.12334     13.05449        -0.006780     -0.312769      0.298974
      3.13108      5.64402     15.47856         0.000877     -0.173163     -0.010593
      3.13327      0.72821     15.61085         0.077989     -0.085242     -0.093287
      6.53781      8.34128     17.96757        -0.041159     -0.272379      0.120127
      6.48435      3.30717     18.11184         0.005780     -0.200486      0.151659
      3.18886     10.76240     19.99439        -0.016383     -0.030462      0.181691
      3.07507      5.89225     20.16062         0.008261     -0.274444      0.084706
      6.69693     11.99746      8.81909        -0.105503      0.366726     -0.265667
      3.22069     14.34460     10.71393        -0.085671      0.439936     -0.010664
      6.58683     17.04531     13.20232        -0.012072     -0.008203      0.099383
      3.13946     14.71535     16.04366        -0.078311      0.265779     -0.316570
      6.56359     17.14510     18.11930        -0.085110      0.351884     -0.029666
      3.01939      1.01337     20.34261        -0.047431     -0.041349      0.107555
 -----------------------------------------------------------------------------------
    total drift:                                0.002437     -0.032140     -0.016727

 magnetization (x)

# of ion       s       p       d       f       tot
--------------------------------------------------
    1       -0.003  -0.020   0.000   0.000  -0.023
    2       -0.003  -0.012   0.000   0.000  -0.014
    3       -0.000  -0.000   0.000   0.000  -0.000
    4       -0.000  -0.000   0.000   0.000  -0.000
    5       -0.001  -0.012   0.000   0.000  -0.013
    6       -0.002  -0.011   0.000   0.000  -0.013
    7       -0.001  -0.012   0.000   0.000  -0.013
    8       -0.003  -0.032   0.000   0.000  -0.035
    9       -0.005  -0.020   0.000   0.000  -0.024
   10       -0.000  -0.000   0.000   0.000  -0.000
   11       -0.000  -0.000   0.000   0.000  -0.000
   12       -0.005  -0.024   0.000   0.000  -0.029
   13       -0.005  -0.038   0.000   0.000  -0.043
   14       -0.001  -0.008   0.000   0.000  -0.008
   15       -0.001  -0.008   0.000   0.000  -0.008
   16        0.001  -0.007   0.000   0.000  -0.006
   17       -0.005  -0.022   0.000   0.000  -0.028
   18        0.002   0.000   0.000   0.000   0.002
   19       -0.000  -0.000   0.000   0.000  -0.000
   20       -0.000  -0.000   0.000   0.000  -0.000
   21       -0.001  -0.005   0.000   0.000  -0.006
   22       -0.000  -0.004   0.000   0.000  -0.005
   23        0.001  -0.005   0.000   0.000  -0.004
   24        0.000   0.002   0.000   0.000   0.002
   25       -0.001  -0.007   0.000   0.000  -0.008
   26       -0.002  -0.010   0.000   0.000  -0.013
   27       -0.000  -0.000   0.000   0.000  -0.000
   28       -0.000  -0.000   0.000   0.000  -0.000
   29       -0.001  -0.014   0.000   0.000  -0.015
   30       -0.003  -0.012   0.000   0.000  -0.015
   31       -0.001  -0.014   0.000   0.000  -0.015
   32        0.000  -0.013   0.000   0.000  -0.012
   33       -0.003  -0.015   0.000   0.000  -0.019
   34       -0.000  -0.000   0.000   0.000  -0.000
   35       -0.000  -0.000   0.000   0.000  -0.000
   36       -0.003  -0.024   0.000   0.000  -0.027
   37       -0.004  -0.032   0.000   0.000  -0.036
   38       -0.001  -0.011   0.000   0.000  -0.012
   39       -0.001  -0.010   0.000   0.000  -0.011
   40        0.002  -0.001   0.000   0.000   0.001
   41       -0.002  -0.026   0.000   0.000  -0.028
   42        0.002   0.002   0.000   0.000   0.004
   43       -0.000  -0.000   0.000   0.000  -0.000
   44       -0.000  -0.000   0.000   0.000  -0.000
   45       -0.001  -0.007   0.000   0.000  -0.008
   46       -0.001  -0.007   0.000   0.000  -0.007
   47        0.002   0.005   0.000   0.000   0.006
   48        0.002   0.011   0.000   0.000   0.013
   49       -0.026  -0.024  -4.422  -0.000  -4.471
   50        0.020   0.019   4.447   0.000   4.486
   51       -0.020  -0.018  -4.454  -0.000  -4.492
   52        0.027   0.026   4.402  -0.000   4.455
   53       -0.014  -0.016  -2.651   0.000  -2.681
   54       -0.013  -0.019  -2.634   0.000  -2.666
   55       -0.000  -0.000  -0.001  -0.000  -0.001
   56        0.000  -0.000   0.000   0.000   0.000
   57       -0.001  -0.000  -0.001  -0.000  -0.002
   58        0.000  -0.000   0.000   0.000   0.000
   59       -0.000  -0.000  -0.001  -0.000  -0.002
   60        0.000  -0.000   0.000  -0.000   0.000
   61       -0.000  -0.000  -0.000  -0.000  -0.001
   62        0.000  -0.000   0.000   0.000   0.001
   63       -0.001  -0.000  -0.001  -0.000  -0.002
   64        0.000  -0.000   0.000   0.000   0.000
   65       -0.000  -0.000  -0.001  -0.000  -0.002
   66        0.000  -0.000  -0.000  -0.000  -0.000
   67       -0.027  -0.179   0.016   6.783   6.594
   68       -0.026  -0.178   0.015   6.788   6.598
   69       -0.027  -0.178   0.015   6.787   6.597
   70       -0.026  -0.178   0.016   6.782   6.594
   71       -0.026  -0.178   0.017   6.783   6.596
   72       -0.027  -0.178   0.017   6.789   6.602
--------------------------------------------------
tot         -0.233  -1.527  -5.220  40.713  33.734
```

For each point the relaxation's driver returned the following. Its force is the largest on a free atom, after the crystal's are taken off.

| Point | Energy (eV) | Work added back (eV) | Largest force (eV/Å) | Surface energy (J/m²) | Expected further fall (J/m²) | Electronic cycles |
| --- | --- | --- | --- | --- | --- | --- |
| 1 | −1000.4670 | −0.0169 | 0.463 | 0.3854 | 0.0073 | 5 |

At the lowest point, γ = (E_slab + W − N e_crystal)/2A = (−1000.4670 + (−0.0169) − 72 × (−13.98180))/(2 × 129.00) = 0.02405 eV/Å², or 0.385 J/m². PET-OMat gave 0.349. The largest force on a held atom is 0.53 eV/Å. No step was taken in DFT, so this is its energy at PET-OMat's geometry, and a step is expected to gain 0.0073 J/m².

To test the thickness, the same cut is relaxed in PET-OMat with more repeats and a deeper skin of free atoms, in the cut's own symmetry. It returned:

| Atoms | Thickness (Å) | Energy (eV) | Crystal's energy per atom (eV) | γ (J/m²) |
| --- | --- | --- | --- | --- |
| 72 | 13.31 | −378.2333 | −5.331381 | 0.3494 |
| 108 | 20.61 | −570.2570 | −5.331381 | 0.3435 |

Once relaxed it has Cl outermost. The atom that moved most is Cl 47, by 0.96 Å. The atoms are numbered in the order of VASP's output. In the table x and y lie in the face and z is the height above the slab's middle, all in Å. The move is from the atom's place in the crystal, and a positive outward move is away from the middle. Neighbours are counted out to the bonds' cutoffs.

| Atom | x | y | z | Move | Outward | Neighbours in the crystal, as cut and relaxed |
| --- | --- | --- | --- | --- | --- | --- |
| Cl 1 | 6.009 | 9.394 | −6.828 | 0.325 | +0.172 | 3, 2, 2 |
| Cl 2 | 1.244 | 5.391 | −6.442 | 0.511 | +0.001 | 4, 3, 3 |
| Cl 3 | 4.869 | 0.437 | −6.288 | 0.107 | +0.095 | 4, 3, 3 |
| Cl 4 | 1.396 | 0.490 | −6.228 | 0.145 | +0.108 | 4, 3, 3 |
| Cl 5 | 1.479 | 14.419 | −6.059 | 0.157 | −0.024 | 4, 3, 3 |
| Cl 6 | 4.811 | 5.480 | −6.256 | 0.470 | +0.252 | 4, 3, 3 |
| Cl 7 | 4.970 | 14.393 | −6.002 | 0.200 | +0.162 | 4, 3, 3 |
| Cl 8 | 2.311 | 10.630 | −5.857 | 0.094 | +0.071 | 3, 2, 2 |
| Cl 9 | 1.189 | 7.820 | −4.150 | 0.233 | −0.163 | 3, 3, 4 |
| Cl 10 | 4.791 | 2.974 | −3.762 | 0.084 | −0.054 | 4, 4, 4 |
| Cl 11 | 1.432 | 3.057 | −3.726 | 0.041 | +0.025 | 4, 4, 4 |
| Cl 12 | 4.644 | 8.110 | −3.827 | 0.184 | +0.154 | 3, 3, 4 |
| Cl 13 | 4.578 | 11.774 | −3.668 | 0.083 | −0.001 | 3, 3, 3 |
| Cl 14 | 1.445 | 16.877 | −3.598 | 0.080 | −0.067 | 4, 4, 4 |
| Cl 15 | 4.796 | 16.985 | −3.552 | 0.052 | +0.003 | 4, 4, 4 |
| Cl 16 | 1.092 | 12.448 | −3.023 | 0.024 | −0.020 | 3, 3, 3 |
| Cl 17 | 2.366 | 9.569 | −1.583 | held |  | 3, 3, 3 |
| Cl 18 | 5.283 | 14.431 | −1.484 | held |  | 3, 3, 3 |
| Cl 19 | 4.899 | 5.495 | −1.471 | held |  | 4, 4, 4 |
| Cl 20 | 1.472 | 5.662 | −1.327 | held |  | 4, 4, 4 |
| Cl 21 | 1.454 | 0.561 | −1.274 | held |  | 4, 4, 4 |
| Cl 22 | 4.897 | 0.645 | −1.173 | held |  | 4, 4, 4 |
| Cl 23 | 1.788 | 14.964 | −0.907 | held |  | 4, 4, 4 |
| Cl 24 | 5.691 | 10.690 | −0.641 | held |  | 3, 3, 3 |
| Cl 25 | 2.235 | 12.134 | 0.641 | held |  | 3, 3, 3 |
| Cl 26 | 5.036 | 7.858 | 0.856 | held |  | 4, 4, 4 |
| Cl 27 | 1.415 | 3.138 | 1.103 | held |  | 4, 4, 4 |
| Cl 28 | 4.836 | 3.208 | 1.176 | held |  | 4, 4, 4 |
| Cl 29 | 4.875 | 16.986 | 1.213 | held |  | 4, 4, 4 |
| Cl 30 | 1.691 | 8.304 | 1.293 | held |  | 4, 4, 4 |
| Cl 31 | 1.415 | 17.210 | 1.457 | held |  | 4, 4, 4 |
| Cl 32 | 5.706 | 13.310 | 1.510 | held |  | 3, 3, 3 |
| Cl 33 | 4.428 | 10.384 | 2.977 | 0.018 | −0.007 | 3, 3, 3 |
| Cl 34 | 1.335 | 5.692 | 3.476 | 0.029 | −0.005 | 4, 4, 4 |
| Cl 35 | 4.826 | 5.780 | 3.534 | 0.066 | −0.062 | 4, 4, 4 |
| Cl 36 | 1.068 | 10.945 | 3.643 | 0.049 | +0.019 | 3, 3, 3 |
| Cl 37 | 1.081 | 14.586 | 3.717 | 0.091 | +0.089 | 3, 3, 3 |
| Cl 38 | 4.791 | 0.636 | 3.735 | 0.120 | +0.103 | 4, 4, 4 |
| Cl 39 | 1.335 | 0.887 | 3.674 | 0.077 | −0.074 | 4, 4, 4 |
| Cl 40 | 4.315 | 15.466 | 4.221 | 0.317 | −0.032 | 3, 3, 3 |
| Cl 41 | 5.558 | 12.423 | 5.696 | 0.208 | −0.017 | 3, 2, 2 |
| Cl 42 | 1.225 | 17.344 | 6.159 | 0.687 | +0.347 | 3, 3, 3 |
| Cl 43 | 1.457 | 8.285 | 5.971 | 0.175 | +0.146 | 4, 3, 3 |
| Cl 44 | 4.819 | 8.303 | 6.034 | 0.097 | +0.064 | 4, 3, 3 |
| Cl 45 | 4.726 | 3.331 | 6.119 | 0.133 | +0.097 | 4, 3, 3 |
| Cl 46 | 1.368 | 3.396 | 6.231 | 0.118 | +0.107 | 4, 3, 3 |
| Cl 47 | 4.443 | 17.584 | 7.047 | 0.956 | +0.658 | 4, 3, 2 |
| Cl 48 | 2.503 | 13.606 | 6.960 | 0.481 | +0.304 | 3, 2, 2 |
| Mn 49 | −0.419 | 7.276 | −5.909 | 0.925 | −0.703 | 6, 4, 5 |
| Mn 50 | 0.163 | 12.764 | −0.708 | held |  | 6, 6, 6 |
| Mn 51 | 3.526 | 9.965 | 0.684 | held |  | 6, 6, 6 |
| Mn 52 | 3.074 | 15.735 | 6.307 | 0.577 | −0.282 | 6, 4, 4 |
| Co 53 | 3.055 | 9.974 | −3.809 | 0.149 | +0.107 | 4, 4, 5 |
| Co 54 | 6.436 | 12.720 | 3.646 | 0.080 | +0.051 | 4, 4, 4 |
| Sr 55 | 6.533 | 2.907 | −6.020 | 0.209 | −0.183 | 8, 6, 6 |
| Sr 56 | 6.560 | 16.854 | −5.848 | 0.230 | −0.223 | 8, 6, 6 |
| Sr 57 | 3.088 | 5.567 | −3.889 | 0.101 | +0.046 | 8, 8, 8 |
| Sr 58 | 3.129 | 0.537 | −3.822 | 0.137 | +0.125 | 8, 8, 8 |
| Sr 59 | 6.651 | 8.043 | −1.608 | held |  | 8, 8, 8 |
| Sr 60 | 6.568 | 3.123 | −1.331 | held |  | 8, 8, 8 |
| Sr 61 | 3.131 | 5.644 | 1.093 | held |  | 8, 8, 8 |
| Sr 62 | 3.133 | 0.728 | 1.225 | held |  | 8, 8, 8 |
| Sr 63 | 6.538 | 8.341 | 3.582 | 0.136 | +0.128 | 8, 8, 8 |
| Sr 64 | 6.484 | 3.307 | 3.726 | 0.132 | +0.126 | 8, 8, 8 |
| Sr 65 | 3.189 | 10.762 | 5.609 | 0.088 | −0.079 | 8, 6, 6 |
| Sr 66 | 3.075 | 5.892 | 5.775 | 0.198 | −0.190 | 8, 6, 6 |
| Eu 67 | 6.697 | 11.997 | −5.566 | 0.092 | −0.072 | 7, 6, 6 |
| Eu 68 | 3.221 | 14.345 | −3.672 | 0.184 | +0.159 | 8, 8, 8 |
| Eu 69 | 6.587 | 17.045 | −1.183 | held |  | 8, 8, 8 |
| Eu 70 | 3.139 | 14.715 | 1.658 | held |  | 7, 7, 7 |
| Eu 71 | 6.564 | 17.145 | 3.734 | 0.056 | −0.050 | 8, 8, 7 |
| Eu 72 | 3.019 | 1.013 | 5.957 | 0.207 | −0.156 | 8, 6, 6 |

These are the cut slab's bonds that have an atom within 2 Å of the outermost ones, with the same pairs of atoms after relaxing.

| Bond | Count | Mean and range as cut (Å) | Relaxed (Å) |
| --- | --- | --- | --- |
| Co–Cl | 2 | 2.304 (2.30 to 2.31) | 2.263 (2.25 to 2.28) |
| Mn–Cl | 8 | 2.554 (2.46 to 2.74) | 2.427 (2.30 to 2.57) |
| Sr–Cl | 32 | 2.998 (2.90 to 3.13) | 2.976 (2.84 to 3.22) |
| Eu–Cl | 16 | 2.948 (2.85 to 3.06) | 2.978 (2.83 to 3.96) |

#### F1-895

It stands for 13% of the weight, and its P1 cell has a = 6.874, b = 8.395 and c = 18.136 Å, α = 83.5°, β = 80.0° and γ = 68.1°. In PET-OMat its faces have (001) 0.342, (011) 0.346, (010) 0.352, (0 1 −1) 0.370, (1 0 −2) 0.387, (100) 0.394, (111) 0.399, (0 1 −7) 0.400, (101) 0.409, (113) 0.409, (0 1 −2) 0.415, (110) 0.416 and (012) 0.436 J/m².

##### The (001) face of F1-895

The slab has 36 atoms in 1 repeat of the crystal, and as cut is 17.9 Å thick between its outermost atoms, with 15.5 Å of vacuum. Its surface cell is 6.874 by 8.395 Å at 68.1°, with an area of 53.53 Å², and its k-mesh is 4×3×1. The cut breaks 1 Sr–Cl bond, 3 Mn–Cl bonds and 1 Eu–Cl bond in each surface cell. Its two sides differ, so a dipole correction is applied, and the energy is the mean of the two. The 14 atoms nearest the middle are held.

The crystal itself is calculated first, in a cell with the same surface vectors and a 4×3×2 mesh, so that errors of the mesh cancel. VASP printed:

```
  FREE ENERGIE OF THE ION-ELECTRON SYSTEM (eV)
  ---------------------------------------------------
  free  energy   TOTEN  =      -503.21023281 eV

  energy  without entropy=     -503.21023281  energy(sigma->0) =     -503.21023281

 POSITION                                       TOTAL-FORCE (eV/Angst)
 -----------------------------------------------------------------------------------
      4.21492      0.51265      3.79455         0.049821     -0.080716      0.250849
      4.96872      0.30031      0.56504        -0.068820     -0.054322      0.238452
      7.57407      7.21658      7.58583        -0.058805      0.032327     -0.386379
      8.24559      5.02450      4.94718        -0.141680      0.105151     -0.139715
     11.41271      6.72851     15.76721         0.058321     -0.030503     -0.055073
      4.72957      5.47446     12.44485        -0.053402     -0.021686      0.071004
      7.44005      4.81202      1.47937         0.111589     -0.055040      0.292918
      5.34101      3.14249     17.24419         0.097486      0.095473      0.072347
      4.81531      3.58350      9.46731        -0.010039     -0.119471     -0.048209
      5.35449      2.71947      6.27145         0.148728     -0.127930     -0.136973
      4.77407      2.33145     13.89993         0.053923      0.024648     -0.078077
      8.02189      8.28111     10.87934         0.095168      0.098978     -0.070961
      8.08690      5.17579     12.40600         0.044201     -0.015422      0.047900
      8.18995      3.96707      9.17053         0.005787     -0.127077     -0.057923
      8.82938      4.18202     16.64763        -0.085861     -0.026455      0.014878
      8.22239      2.06482     14.09942        -0.074874      0.028029     -0.097847
      1.88232      1.70438      6.44442         0.028978     -0.308566     -0.169470
      7.78381      1.31298      2.91757        -0.150081     -0.010625      0.169400
      8.36442      0.77109     10.83450        -0.065400      0.070416     -0.049121
      4.13585      6.58709      8.21474        -0.061474      0.196572     -0.175211
      4.70152      6.84208      0.63066        -0.061096      0.031782      0.254485
      7.92368      7.09921     15.28130         0.050766     -0.076428     -0.030852
      4.75446      5.98260      4.82428         0.159058      0.094973      0.059671
      3.75768      3.67236      2.19680         0.080234      0.138317      0.126972
      9.50917      6.41016     17.27246        -0.057206      0.043760     -0.257870
      3.00250      1.40277      1.63884        -0.075587     -0.063126     -0.445473
      6.20721      7.60467      5.74426        -0.060441      0.157155      0.134503
      6.59709      1.38813      8.50398        -0.001712      0.093527      0.400291
      6.15641      3.49898      3.70797         0.063910      0.007441     -0.135626
      9.49638      6.47863      2.75170        -0.005297     -0.077616     -0.313448
      3.04893      3.03935     11.66967         0.001217      0.023251      0.083789
      6.48872      4.49449     14.84578         0.016081     -0.002534     -0.093915
      9.76318      7.63603     13.09917         0.003012      0.005030      0.006213
      6.31913      6.10041     10.02594        -0.032502     -0.108280      0.337346
      3.15259      4.27490      6.98319         0.014872      0.090725      0.361061
      3.17280      1.52764     16.30357        -0.018876     -0.031759     -0.179937
 -----------------------------------------------------------------------------------
    total drift:                               -0.005661     -0.012398      0.001738
```

Its 36 atoms have −503.2102 eV, or −13.97806 eV each, and its largest force is 0.456 eV/Å. Those leftover forces are taken off the slab's, and the work that they do is added back to its energy, so that only the face moves the atoms.

The slab's point 1:

```
       N       E                     dE             d eps       ncg     rms          rms(c)
DAV:   1    -0.500354429914E+03   -0.50035E+03   -0.39227E-05  4860   0.679E-02    0.961E-03
DAV:   2    -0.500354432156E+03   -0.22419E-05   -0.14105E-05  3930   0.415E-02    0.963E-03
DAV:   3    -0.500354434459E+03   -0.23036E-05   -0.98040E-06  4140   0.294E-02    0.106E-02
DAV:   4    -0.500354435390E+03   -0.93022E-06   -0.86813E-06  4020   0.349E-02    0.119E-02
DAV:   5    -0.500354434477E+03    0.91298E-06   -0.10921E-05  3990   0.533E-02
   1 F= -.50035443E+03 E0= -.50035441E+03  d E =-.480475E-04  mag=    33.9994

  FREE ENERGIE OF THE ION-ELECTRON SYSTEM (eV)
  ---------------------------------------------------
  free  energy   TOTEN  =      -500.35443448 eV

  energy  without entropy=     -500.35438643  energy(sigma->0) =     -500.35441045

 dipolmoment           0.000000      0.000000      0.326084 electrons x Angstroem

 POSITION                                       TOTAL-FORCE (eV/Angst)
 -----------------------------------------------------------------------------------
      4.78583      0.48021      7.83400         0.247620     -0.140326     -0.129815
      6.94687      4.96695      8.72818         0.004035      0.040581     -0.002983
      3.55962      3.57356      9.52791         0.001628      0.171866      0.032215
      0.87713      0.96343      9.70273        -0.211834     -0.050779      0.065253
      4.28487      0.41165     11.26091         0.161650     -0.057154      0.111190
      4.61646      5.93757     11.99108         0.123909      0.069807     -0.080373
      8.12632      4.88470     12.16977        -0.181449      0.108209     -0.263771
      5.35449      2.71947     13.43641         0.203298     -0.009214     -0.214149
      1.88232      1.70438     13.60938        -0.091657     -0.424745     -0.247341
      7.57407      7.21658     14.75079        -0.086886     -0.077980     -0.251496
      4.13585      6.58709     15.37970         0.027592      0.245053     -0.299409
      8.18995      3.96707     16.33549         0.007560     -0.128998     -0.091348
      4.81531      3.58350     16.63227        -0.005128     -0.098500     -0.090679
      1.49051      0.77109     17.99946        -0.115657      0.028846     -0.049215
      4.88625      0.49391     18.04430         0.098292      0.059556     -0.205013
      8.08690      5.17579     19.57096         0.159495     -0.030158     -0.152935
      4.72957      5.47446     19.60981        -0.165093      0.002154      0.183801
      4.78386      2.21874     21.01392         0.046404      0.012436     -0.177413
      1.39245      2.12145     21.24459        -0.066036      0.015711     -0.213802
      7.36799      7.07456     22.23001        -0.043576     -0.053407     -0.213252
      3.93630      7.14610     23.19063         0.239078      0.063026     -0.202647
      8.44930      4.18201     24.14260        -0.042380     -0.126259     -0.093146
      5.04092      3.56936     24.23343         0.139514      0.149220     -0.018747
      4.37750      0.07704     25.56960        -0.096691      0.119630      0.217153
      3.16885      1.22931      9.25510        -0.159325      0.055348     -0.130561
      8.77679      6.52131     24.18673         0.035385     -0.097562      0.155517
      6.03353      7.46349     13.04282        -0.077051      0.119186      0.339382
      9.16354      6.27837      9.81687        -0.002812     -0.089991     -0.079799
      6.19368      3.27124     10.77326         0.025648      0.048133      0.110756
      6.59709      1.38813     15.66894        -0.054607      0.174050      0.481355
      3.04893      3.03935     18.83463        -0.033106      0.005542      0.109437
      9.72066      7.63923     20.29517        -0.016318      0.030996      0.255853
      6.42586      4.35648     21.91482        -0.011412     -0.024618      0.210775
      3.15259      4.27490     14.14815         0.035937      0.046510      0.354413
      6.31913      6.10041     17.19090         0.050194     -0.097122      0.461895
      3.17590      1.73202     23.52158        -0.146218     -0.059049      0.118898
 -----------------------------------------------------------------------------------
    total drift:                                0.003133     -0.003712     -0.031848
```

The slab's point 2:

```
       N       E                     dE             d eps       ncg     rms          rms(c)
DAV:   1    -0.500371492519E+03   -0.50037E+03   -0.29794E-03 11595   0.389E-01    0.988E-02
DAV:   2    -0.500371505328E+03   -0.12809E-04   -0.22335E-04  7125   0.555E-02    0.917E-02
DAV:   3    -0.500371506122E+03   -0.79411E-06   -0.72165E-05  6090   0.623E-02    0.805E-02
DAV:   4    -0.500371508417E+03   -0.22954E-05   -0.89796E-05  6150   0.211E-01    0.319E-02
DAV:   5    -0.500371512382E+03   -0.39643E-05   -0.48335E-05  4785   0.417E-02
   1 F= -.50037151E+03 E0= -.50037151E+03  d E =-.295540E-39  mag=    34.0000

  FREE ENERGIE OF THE ION-ELECTRON SYSTEM (eV)
  ---------------------------------------------------
  free  energy   TOTEN  =      -500.37151238 eV

  energy  without entropy=     -500.37151238  energy(sigma->0) =     -500.37151238

 dipolmoment           0.000000      0.000000      0.076721 electrons x Angstroem
```

The slab's point 3, which is its lowest:

```
       N       E                     dE             d eps       ncg     rms          rms(c)
DAV:   1    -0.500383247214E+03   -0.50038E+03   -0.38709E-03 10830   0.310E-01    0.929E-02
DAV:   2    -0.500383287064E+03   -0.39850E-04   -0.39245E-04  5745   0.659E-02    0.655E-02
DAV:   3    -0.500383300017E+03   -0.12953E-04   -0.18093E-04  5775   0.675E-02    0.611E-02
DAV:   4    -0.500383304585E+03   -0.45684E-05   -0.73152E-05  4935   0.609E-02    0.531E-02
DAV:   5    -0.500383299745E+03    0.48401E-05   -0.72822E-05  5775   0.214E-01
   1 F= -.50038330E+03 E0= -.50038330E+03  d E =-.359687E-24  mag=    34.0000

  FREE ENERGIE OF THE ION-ELECTRON SYSTEM (eV)
  ---------------------------------------------------
  free  energy   TOTEN  =      -500.38329975 eV

  energy  without entropy=     -500.38329975  energy(sigma->0) =     -500.38329975

 dipolmoment           0.000000      0.000000      0.156725 electrons x Angstroem

 POSITION                                       TOTAL-FORCE (eV/Angst)
 -----------------------------------------------------------------------------------
      4.80771      0.52733      7.72054        -0.069479     -0.029194      0.202754
      6.92636      5.01387      8.65165        -0.021329      0.001486      0.123890
      3.54900      3.66683      9.34505         0.055769      0.110278      0.101747
      0.85433      1.05807      9.72389        -0.093932     -0.042329      0.051631
      4.24877      0.48554     11.17854         0.103974     -0.087735      0.218132
      4.63563      5.95569     11.93905         0.144878      0.082003      0.044839
      8.16300      4.91034     12.10113        -0.138237      0.108056     -0.149605
      5.35449      2.71947     13.43641         0.202956      0.007608     -0.230509
      1.88232      1.70438     13.60938        -0.073583     -0.404145     -0.221128
      7.57407      7.21658     14.75079        -0.097521     -0.079038     -0.338666
      4.13585      6.58709     15.37970         0.021805      0.226638     -0.324644
      8.18995      3.96707     16.33549         0.013470     -0.129265     -0.102275
      4.81531      3.58350     16.63227        -0.014305     -0.098313     -0.088312
      1.49051      0.77109     17.99946        -0.122977      0.040465     -0.005373
      4.88625      0.49391     18.04430         0.131695      0.069769     -0.136073
      8.08690      5.17579     19.57096         0.098875     -0.079816     -0.059467
      4.72957      5.47446     19.60981        -0.146137     -0.022764      0.224382
      4.75657      2.20426     21.05245         0.058448      0.028346     -0.103025
      1.38520      2.11200     21.28497        -0.078770      0.028058     -0.113878
      7.49727      7.02162     22.28198         0.026202     -0.055623     -0.032055
      4.10729      6.99086     23.13155         0.005130      0.011109     -0.034351
      8.39324      4.06980     24.21874        -0.024401     -0.010170     -0.026914
      4.96578      3.59614     24.28705         0.048637      0.068514      0.029090
      4.64422      0.08697     25.56319        -0.026291      0.035181      0.209514
      3.14825      1.31459      9.15405        -0.042040     -0.060157     -0.309124
      8.94288      6.37501     24.22816         0.059306      0.000329     -0.058455
      6.05417      7.48175     13.02187        -0.058964      0.138562      0.178185
      9.12081      6.34381      9.74109         0.061845     -0.030831     -0.161118
      6.11955      3.39024     10.77207         0.066643      0.019034     -0.101214
      6.59709      1.38813     15.66894        -0.042627      0.165471      0.467349
      3.04893      3.03935     18.83463        -0.039454      0.012030      0.125513
      9.72349      7.64140     20.32643         0.002901      0.005667      0.040613
      6.38207      4.35890     21.99479         0.013074      0.002643     -0.056757
      3.15259      4.27490     14.14815        -0.027837      0.090473      0.269478
      6.31913      6.10041     17.19090         0.051237     -0.098279      0.464550
      3.17017      1.64645     23.60056        -0.048960     -0.024059     -0.098722
 -----------------------------------------------------------------------------------
    total drift:                               -0.003124     -0.002523      0.050247

 magnetization (x)

# of ion       s       p       d       f       tot
--------------------------------------------------
    1        0.002   0.017   0.000   0.000   0.019
    2        0.000   0.000   0.000   0.000   0.000
    3        0.003   0.017   0.000   0.000   0.020
    4        0.002   0.008   0.000   0.000   0.010
    5        0.006   0.033   0.000   0.000   0.039
    6        0.002   0.012   0.000   0.000   0.014
    7       -0.000  -0.003   0.000   0.000  -0.003
    8       -0.001  -0.007   0.000   0.000  -0.008
    9        0.002   0.020   0.000   0.000   0.022
   10        0.002   0.016   0.000   0.000   0.018
   11       -0.001  -0.005   0.000   0.000  -0.005
   12       -0.001  -0.011   0.000   0.000  -0.012
   13       -0.001  -0.007   0.000   0.000  -0.008
   14       -0.000  -0.003   0.000   0.000  -0.004
   15       -0.001  -0.005   0.000   0.000  -0.006
   16       -0.000  -0.004   0.000   0.000  -0.004
   17       -0.000  -0.005   0.000   0.000  -0.005
   18       -0.000  -0.004   0.000   0.000  -0.004
   19       -0.000  -0.004   0.000   0.000  -0.005
   20        0.003   0.014   0.000   0.000   0.017
   21        0.002   0.009   0.000   0.000   0.011
   22        0.002   0.008   0.000   0.000   0.009
   23       -0.001  -0.010   0.000   0.000  -0.011
   24        0.001   0.009   0.000   0.000   0.011
   25        0.027   0.027   4.392   0.000   4.446
   26        0.027   0.027   4.395  -0.000   4.449
   27        0.013   0.018   2.661  -0.000   2.693
   28        0.002   0.000   0.002   0.000   0.005
   29        0.001   0.000   0.001   0.000   0.002
   30        0.001   0.000   0.001   0.000   0.001
   31        0.000  -0.000   0.000   0.000   0.000
   32        0.000  -0.000   0.000   0.000   0.001
   33        0.000  -0.000   0.000   0.000   0.001
   34       -0.026  -0.178   0.017   6.781   6.594
   35       -0.026  -0.178   0.015   6.788   6.598
   36       -0.026  -0.178   0.017   6.791   6.605
--------------------------------------------------
tot          0.014  -0.364  11.503  20.360  31.512
```

For each point the relaxation's driver returned the following. Its force is the largest on a free atom, after the crystal's are taken off.

| Point | Energy (eV) | Work added back (eV) | Largest force (eV/Å) | Surface energy (J/m²) | Expected further fall (J/m²) | Electronic cycles |
| --- | --- | --- | --- | --- | --- | --- |
| 1 | −500.3544 | −0.0385 | 0.441 | 0.4216 | 0.0196 | 5 |
| 2 | −500.3715 | −0.1201 | 0.225 | 0.4069 | 0.0042 | 5 |
| 3 | −500.3833 | −0.1297 | 0.160 | 0.4037 | 0.0020 | 5 |

At the lowest point, γ = (E_slab + W − N e_crystal)/2A = (−500.3833 + (−0.1297) − 36 × (−13.97806))/(2 × 53.53) = 0.02519 eV/Å², or 0.404 J/m². PET-OMat gave 0.342. The largest force on a held atom is 0.50 eV/Å. The relaxation ends here, since a further step is expected to gain under 0.004 J/m².

To test the thickness, the same cut is relaxed in PET-OMat with more repeats and a deeper skin of free atoms, in the cut's own symmetry. It returned:

| Atoms | Thickness (Å) | Energy (eV) | Crystal's energy per atom (eV) | γ (J/m²) |
| --- | --- | --- | --- | --- |
| 36 | 17.90 | −189.6676 | −5.332017 | 0.3420 |
| 72 | 35.74 | −381.6885 | −5.332017 | 0.3317 |
| 108 | 53.58 | −573.6384 | −5.332017 | 0.3322 |

Once relaxed it has Cl outermost. The atom that moved most is Cl 22, by 0.61 Å. The atoms are numbered in the order of VASP's output. In the table x and y lie in the face and z is the height above the slab's middle, all in Å. The move is from the atom's place in the crystal, and a positive outward move is away from the middle. Neighbours are counted out to the bonds' cutoffs.

| Atom | x | y | z | Move | Outward | Neighbours in the crystal, as cut and relaxed |
| --- | --- | --- | --- | --- | --- | --- |
| Cl 1 | 4.808 | 0.527 | −8.961 | 0.278 | +0.009 | 3, 2, 2 |
| Cl 2 | 6.926 | 5.014 | −8.030 | 0.552 | −0.007 | 3, 2, 2 |
| Cl 3 | 3.549 | 3.667 | −7.337 | 0.209 | +0.017 | 3, 3, 3 |
| Cl 4 | 0.854 | 1.058 | −6.958 | 0.444 | +0.359 | 3, 3, 3 |
| Cl 5 | 4.249 | 0.486 | −5.503 | 0.223 | −0.219 | 4, 4, 4 |
| Cl 6 | 4.636 | 5.956 | −4.743 | 0.132 | +0.050 | 4, 4, 4 |
| Cl 7 | 8.163 | 4.910 | −4.580 | 0.141 | +0.011 | 3, 3, 3 |
| Cl 8 | 5.354 | 2.719 | −3.245 | held |  | 3, 3, 3 |
| Cl 9 | 1.882 | 1.704 | −3.072 | held |  | 3, 3, 3 |
| Cl 10 | 7.574 | 7.217 | −1.931 | held |  | 3, 3, 3 |
| Cl 11 | 4.136 | 6.587 | −1.302 | held |  | 3, 3, 3 |
| Cl 12 | 8.190 | 3.967 | −0.346 | held |  | 4, 4, 4 |
| Cl 13 | 4.815 | 3.583 | −0.049 | held |  | 4, 4, 4 |
| Cl 14 | 1.491 | 0.771 | 1.318 | held |  | 4, 4, 4 |
| Cl 15 | 4.886 | 0.494 | 1.363 | held |  | 4, 4, 4 |
| Cl 16 | 8.087 | 5.176 | 2.889 | held |  | 4, 4, 4 |
| Cl 17 | 4.730 | 5.474 | 2.928 | held |  | 4, 4, 4 |
| Cl 18 | 4.757 | 2.204 | 4.371 | 0.129 | −0.012 | 4, 4, 4 |
| Cl 19 | 1.385 | 2.112 | 4.603 | 0.063 | +0.021 | 4, 4, 4 |
| Cl 20 | 7.497 | 7.022 | 5.600 | 0.464 | −0.164 | 4, 4, 4 |
| Cl 21 | 4.107 | 6.991 | 6.450 | 0.543 | +0.199 | 4, 4, 4 |
| Cl 22 | 1.519 | 4.070 | 7.537 | 0.606 | +0.406 | 3, 3, 3 |
| Cl 23 | 4.966 | 3.596 | 7.605 | 0.601 | −0.122 | 3, 2, 2 |
| Cl 24 | 7.780 | 7.874 | 8.882 | 0.137 | −0.070 | 4, 2, 2 |
| Mn 25 | 3.148 | 1.315 | −7.528 | 0.389 | −0.350 | 6, 4, 4 |
| Mn 26 | 2.069 | 6.375 | 7.547 | 0.605 | −0.209 | 5, 4, 4 |
| Co 27 | 6.054 | 7.482 | −3.660 | 0.226 | −0.113 | 4, 4, 4 |
| Sr 28 | 2.247 | 6.344 | −6.940 | 0.436 | +0.176 | 8, 7, 7 |
| Sr 29 | 6.120 | 3.390 | −5.909 | 0.153 | +0.101 | 7, 7, 7 |
| Sr 30 | 6.597 | 1.388 | −1.013 | held |  | 8, 8, 8 |
| Sr 31 | 3.049 | 3.039 | 2.153 | held |  | 8, 8, 8 |
| Sr 32 | 9.723 | 7.641 | 3.645 | 0.074 | +0.062 | 8, 8, 8 |
| Sr 33 | 6.382 | 4.359 | 5.313 | 0.173 | −0.016 | 8, 8, 8 |
| Eu 34 | 3.153 | 4.275 | −2.533 | held |  | 7, 7, 7 |
| Eu 35 | 6.319 | 6.100 | 0.509 | held |  | 8, 8, 8 |
| Eu 36 | 3.170 | 1.646 | 6.919 | 0.178 | +0.132 | 8, 7, 7 |

These are the cut slab's bonds that have an atom within 2 Å of the outermost ones, with the same pairs of atoms after relaxing.

| Bond | Count | Mean and range as cut (Å) | Relaxed (Å) |
| --- | --- | --- | --- |
| Mn–Cl | 8 | 2.499 (2.41 to 2.64) | 2.393 (2.32 to 2.51) |
| Sr–Cl | 7 | 2.964 (2.84 to 3.08) | 2.915 (2.79 to 3.06) |
| Eu–Cl | 7 | 2.984 (2.86 to 3.18) | 2.996 (2.74 to 3.32) |

Over the orderings F1-1 and F1-895, which stand for 36% of the weight at 300 K, the lowest face in DFT averages 0.39 J/m², with a spread of 0.01. The weighted mean is (0.223 × 0.385 + 0.134 × 0.404)/0.357 = 0.392 J/m².

### Result

The one face calculated in r²SCAN+rVV10+U, (001), has 0.45 ± 0.02 J/m², with Cl outermost. Its cut breaks 8 Sr–Cl bonds in each surface cell. Making two such faces takes 2γ = 0.91 J/m², or 57 meV/Å². PET-OMat gives 0.44 for it. The error bars cover further relaxation, the thickness and the mesh. They don't cover any difference between the slab's and the crystal's filling of the orbitals or the functional's own error. In PET-OMat the 14 faces run from 0.35 to 0.50 J/m².

By PET-OMat's energies the equilibrium crystal has the most area on (011) (15% of its area), (1 0 −2) (13%) and (113) (12%), with a mean of 0.40 J/m².

### Limits

The faces are clean, in vacuum and at 0 K, and have the crystal's own composition. A rearrangement that one shake missed, a reconstruction in a larger cell, another termination or adsorbed molecules could lower them. The two sides of (001) differ, so its energy is their mean. In PET-OMat an atom moves over 2 Å on (0 1 −1), which may be a reaction. DFT didn't check that, and the ranking depends on it. (011) has no DFT value, since its run didn't finish. PET-OMat's lowest face, (011), has no DFT value, so the lowest in DFT may not be the lowest.

The slabs' electrons were settled by minimising the energy directly. The cycles printed for each point are the few of the usual algorithm that follow that.

The magnetic study finds opposed spins lower than parallel ones in the ordering of this polymorph that it tried. The orderings also differ in spin order: the spins start parallel in F1-161 and F1-895, and opposed in F1-1. Their differences, and any mean or spread, include that effect.

With the slabs' settings the crystal itself has forces of up to 0.54 eV/Å, so it is far from rest under U. No error bar covers that.

Further known sources of error: the slab's atoms that were held still.

## Adsorption of small molecules on Sr₆Eu₃Mn₂CoCl₂₄, polymorph F1

### Set-up

The slabs are cut from F1-161, the ordering of polymorph F1 that stands for the most weight at 300 K, 64%. Its indices are those of the surface energies.

The adsorption energy is E = E_both − E_slab − E_molecule, which is negative where the molecule binds. It bears on how the crystal takes to air, and on its use as a sensor or a catalyst.

The face is (011), on its best cut, which breaks Mn–Cl, Sr–Cl and Eu–Cl bonds. It is the upper side of the (011) slab, whose other side differs and isn't searched. It is in a slab of 72 atoms whose surface cell is 6.85 by 18.86 Å at 90.0°, with one molecule in it. The sites are searched in PET-MAD, an open machine-learned potential trained on r²SCAN, with the D3 dispersion correction added. D3 alone treats Mn as Cu and Co as Cu. In each try the molecule is turned at random, lowered at a random place until it touches, and relaxed together with 4 of the slab's atoms. Those over 4 Å under the top are held. So are the magnetic atoms and their nearest neighbours, out to 1.15 times each one's shortest distance, where PET-OMat had relaxed them, since PET-MAD has no spin. Any binding to them is therefore unsure, in either direction. Water is also started split, as OH and H. A molecule counts as split if its own bonds have changed. After each try the molecule is taken away and the face relaxed again. If that lies over 0.05 eV under the clean face, the molecule has also set off a change of the face, and E_slab is the changed face's energy. A try doesn't count if it gains over 6 eV, if it only swaps an H with the slab, or if the molecule or a piece of it ends over 4.5 Å from the slab.

### The search

PET-MAD returned −354.9650 eV for the clean slab, and the following for the molecules alone.

| Molecule | Energy (eV) | Bonds (Å) |
| --- | --- | --- |
| H₂O | −15.3019 | O–H 0.96, O–H 0.96 |
| CO₂ | −24.7570 | C–O 1.16, C–O 1.16 |
| CO | −16.0395 | O–C 1.13 |
| NH₃ | −20.7768 | N–H 1.01, N–H 1.01, N–H 1.01 |

#### H₂O

The contacts are the shortest distance from each of the molecule's elements to the slab, and name the molecule's atom first. The height is its mean above the face's outermost atom.

| Started | Ended | Energy (eV) | E_slab (eV) | Adsorption energy (eV) | Its bonds (Å) | Closest contacts (Å) | Height (Å) | Face's largest move (Å) | Counts |
| --- | --- | --- | --- | --- | --- | --- | --- | --- | --- |
| whole | whole | −372.0609 | −354.9650 | −1.794 | O–H 0.96, O–H 0.98 | H–Cl 2.33, O–Eu 2.34 | 1.37 | 0.04 | yes |
| whole | whole | −371.2373 | −354.9650 | −0.970 | O–H 0.96, O–H 0.97 | O–Sr 2.54, H–Cl 2.59 | 1.64 | 0.10 | yes |
| whole | whole | −371.2139 | −354.9650 | −0.947 | O–H 0.96, O–H 0.97 | H–Cl 2.45, O–Sr 2.54 | 1.76 | 0.12 | yes |
| whole | whole | −371.2124 | −354.9650 | −0.945 | O–H 0.96, O–H 0.97 | H–Cl 2.51, O–Sr 2.53 | 1.80 | 0.11 | yes |
| split | whole | −371.2104 | −354.9650 | −0.943 | O–H 0.97, O–H 0.97 | H–Cl 2.55, O–Sr 2.56 | 1.73 | 0.10 | yes |
| whole | whole | −371.2082 | −354.9650 | −0.941 | O–H 0.96, O–H 0.97 | O–Sr 2.53, H–Cl 2.57 | 1.93 | 0.09 | yes |
| split | whole | −371.2060 | −354.9650 | −0.939 | O–H 0.97, O–H 0.97 | O–Sr 2.57, H–Cl 2.60 | 1.68 | 0.11 | yes |
| whole | whole | −371.1406 | −354.9650 | −0.874 | O–H 0.97, O–H 0.97 | H–Cl 2.32, O–Sr 2.58 | 0.48 | 0.14 | yes |
| whole | whole | −371.1404 | −354.9650 | −0.873 | O–H 0.97, O–H 0.97 | H–Cl 2.31, O–Sr 2.58 | 0.49 | 0.14 | yes |
| whole | whole | −371.1400 | −354.9650 | −0.873 | O–H 0.97, O–H 0.97 | H–Cl 2.33, O–Sr 2.58 | 0.48 | 0.15 | yes |
| split | whole | −371.1392 | −354.9650 | −0.872 | O–H 0.97, O–H 0.97 | H–Cl 2.33, O–Sr 2.59 | 0.53 | 0.15 | yes |
| whole | whole | −371.0795 | −354.9650 | −0.813 | O–H 0.96, O–H 0.96 | O–Sr 2.51, H–Cl 2.54 | 1.79 | 0.07 | yes |
| whole | whole | −371.0766 | −354.9650 | −0.810 | O–H 0.96, O–H 0.97 | O–Sr 2.51, H–Cl 2.67 | 1.74 | 0.06 | yes |
| whole | whole | −371.0659 | −354.9650 | −0.799 | O–H 0.96, O–H 0.97 | O–Mn 2.12, H–Cl 2.23 | 1.51 | 0.04 | yes |
| split | whole | −371.0376 | −354.9650 | −0.771 | O–H 0.97, O–H 0.97 | O–Mn 2.15, H–Cl 2.31 | 1.46 | 0.03 | yes |
| whole | whole | −371.0299 | −354.9650 | −0.763 | O–H 0.97, O–H 0.97 | O–Mn 2.16, H–Mn 2.54 | 1.51 | 0.04 | yes |
| whole | whole | −370.9458 | −354.9650 | −0.679 | O–H 0.96, O–H 0.97 | H–Cl 2.34, O–Sr 2.53 | 1.31 | 0.07 | yes |
| whole | whole | −370.9448 | −354.9650 | −0.678 | O–H 0.96, O–H 0.97 | H–Cl 2.35, O–Sr 2.53 | 1.34 | 0.07 | yes |
| split | whole | −370.8470 | −354.9650 | −0.580 | O–H 0.96, O–H 0.97 | H–Cl 2.36, O–Sr 2.56 | 1.06 | 0.10 | yes |
| split | split | −370.3152 | −354.9650 | −0.048 | O–H 0.96 | H–Cl 1.35, O–Eu 2.01 | 0.60 | 0.28 | yes |
| split | split | −369.9634 | −354.9650 | 0.304 | O–H 0.97 | H–Co 1.38, O–Mn 1.79 | −0.18 | 0.08 | yes |
| split | split | −369.9330 | −354.9650 | 0.334 | O–H 0.95 | H–Mn 1.47, O–Sr 2.14 | 1.88 | 0.90 | yes |
| split | split | −369.1175 | −354.9650 | 1.149 | O–H 0.98 | H–Mn 1.47, O–Sr 2.58 | −0.03 | 0.51 | yes, though still falling |
| split | split | −368.7093 | −354.9650 | 1.558 | O–H 0.97 | H–Cl 1.32, O–Sr 2.27 | 0.64 | 0.53 | yes, though still falling |
| split | split | −368.4636 | −354.9650 | 1.803 | O–H 0.97 | H–Cl 1.32, O–Sr 2.22 | 1.63 | 0.66 | yes, though still falling |
| split | split | −368.4315 | −354.9650 | 1.835 | O–H 0.95 | H–Co 1.42, O–Sr 2.18 | 0.13 | 0.44 | yes |
| split | split | −368.4298 | −354.9650 | 1.837 | O–H 0.95 | H–Co 1.42, O–Sr 2.19 | 0.07 | 0.40 | yes |
| split | split | −367.5795 | −354.9650 | 2.687 | O–H 0.96 | H–Cl 1.33, O–Sr 2.19 | 1.33 | 0.49 | yes, though still falling |

#### CO₂

| Started | Ended | Energy (eV) | E_slab (eV) | Adsorption energy (eV) | Its bonds (Å) | Closest contacts (Å) | Height (Å) | Face's largest move (Å) | Counts |
| --- | --- | --- | --- | --- | --- | --- | --- | --- | --- |
| whole | whole | −381.2808 | −354.9650 | −1.559 | C–O 1.15, C–O 1.17 | O–Eu 2.49, C–Cl 3.02 | 1.71 | 0.06 | yes |
| whole | whole | −381.2807 | −354.9650 | −1.559 | C–O 1.15, C–O 1.17 | O–Eu 2.49, C–Cl 3.03 | 1.71 | 0.06 | yes |
| whole | whole | −381.1947 | −354.9650 | −1.473 | C–O 1.15, C–O 1.17 | O–Eu 2.45, C–Cl 3.07 | 1.88 | 0.05 | yes |
| whole | whole | −381.1902 | −354.9650 | −1.468 | C–O 1.15, C–O 1.17 | O–Eu 2.46, C–Cl 3.03 | 1.82 | 0.05 | yes |
| whole | whole | −380.5698 | −354.9650 | −0.848 | C–O 1.15, C–O 1.17 | O–Sr 2.65, C–Sr 3.62 | 2.31 | 0.05 | yes |
| whole | whole | −380.5500 | −354.9650 | −0.828 | C–O 1.15, C–O 1.17 | O–Sr 2.61, C–Cl 3.39 | 2.34 | 0.06 | yes |
| whole | whole | −380.5391 | −354.9650 | −0.817 | C–O 1.15, C–O 1.17 | O–Sr 2.61, C–Cl 3.49 | 2.40 | 0.06 | yes |
| whole | whole | −380.5318 | −354.9650 | −0.810 | C–O 1.16, C–O 1.17 | O–Sr 2.75, C–Cl 3.30 | 2.02 | 0.08 | yes |
| whole | whole | −380.5122 | −354.9650 | −0.790 | C–O 1.15, C–O 1.17 | O–Sr 2.62, C–Cl 3.28 | 2.45 | 0.06 | yes |
| whole | whole | −380.3304 | −354.9650 | −0.608 | C–O 1.16, C–O 1.16 | O–Sr 2.76, C–Cl 3.21 | 1.23 | 0.11 | yes |
| whole | whole | −380.3150 | −354.9650 | −0.593 | C–O 1.15, C–O 1.17 | O–Sr 2.76, C–Cl 3.27 | 1.51 | 0.11 | yes |
| whole | whole | −380.3141 | −354.9650 | −0.592 | C–O 1.15, C–O 1.16 | O–Sr 2.75, C–Cl 3.31 | 1.53 | 0.11 | yes |
| whole | whole | −380.3024 | −354.9650 | −0.580 | C–O 1.15, C–O 1.17 | O–Sr 2.71, C–Cl 3.29 | 1.70 | 0.08 | yes |
| whole | whole | −380.1522 | −354.9650 | −0.430 | C–O 1.15, C–O 1.17 | O–Mn 2.43, C–Mn 3.06 | 2.24 | 0.01 | yes |

#### CO

| Started | Ended | Energy (eV) | E_slab (eV) | Adsorption energy (eV) | Its bonds (Å) | Closest contacts (Å) | Height (Å) | Face's largest move (Å) | Counts |
| --- | --- | --- | --- | --- | --- | --- | --- | --- | --- |
| whole | whole | −372.2078 | −354.9650 | −1.203 | O–C 1.13 | C–Eu 2.47, O–Eu 3.60 | 1.83 | 0.08 | yes |
| whole | whole | −372.1993 | −354.9650 | −1.195 | O–C 1.13 | C–Eu 2.47, O–Eu 3.60 | 1.82 | 0.08 | yes |
| whole | whole | −372.1238 | −354.9650 | −1.119 | O–C 1.15 | O–Eu 2.48, C–Cl 3.27 | 1.61 | 0.10 | yes, though still falling |
| whole | whole | −371.5534 | −354.9650 | −0.549 | O–C 1.12 | C–Sr 2.83, O–Sr 3.95 | 2.29 | 0.06 | yes |
| whole | whole | −371.5492 | −354.9650 | −0.545 | O–C 1.13 | C–Sr 2.85, O–Sr 3.95 | 2.49 | 0.07 | yes |
| whole | whole | −371.5454 | −354.9650 | −0.541 | O–C 1.13 | C–Sr 2.85, O–Sr 3.95 | 2.46 | 0.08 | yes |
| whole | whole | −371.3857 | −354.9650 | −0.381 | O–C 1.12 | C–Sr 2.97, O–Cl 3.58 | 1.42 | 0.08 | yes |
| whole | whole | −371.3838 | −354.9650 | −0.379 | O–C 1.12 | C–Sr 2.97, O–Cl 3.64 | 1.54 | 0.08 | yes |
| whole | whole | −371.3827 | −354.9650 | −0.378 | O–C 1.14 | O–Sr 2.73, C–Cl 3.57 | 2.13 | 0.03 | yes |
| whole | whole | −371.2071 | −354.9650 | −0.203 | O–C 1.13 | O–Cl 3.41, C–Cl 3.43 | 1.78 | 0.03 | yes |
| whole | whole | −371.1583 | −354.9650 | −0.154 | O–C 1.13 | O–Cl 3.14, C–Cl 3.42 | 2.11 | 0.18 | yes, though still falling |
| whole | whole | −371.1464 | −354.9650 | −0.142 | O–C 1.13 | C–Cl 3.50, O–Cl 3.56 | 1.79 | 0.04 | yes |
| whole | whole | −371.1349 | −354.9650 | −0.130 | O–C 1.13 | O–Mn 3.30, C–Mn 3.48 | 2.54 | 0.02 | yes |
| whole | whole | −371.0753 | −354.9650 | −0.071 | O–C 1.13 | C–Cl 3.42, O–Cl 3.64 | 2.89 | 0.02 | yes |

#### NH₃

| Started | Ended | Energy (eV) | E_slab (eV) | Adsorption energy (eV) | Its bonds (Å) | Closest contacts (Å) | Height (Å) | Face's largest move (Å) | Counts |
| --- | --- | --- | --- | --- | --- | --- | --- | --- | --- |
| whole | whole | −377.5281 | −354.9650 | −1.786 | N–H 1.01, N–H 1.01, N–H 1.02 | N–Eu 2.42, H–Eu 2.93 | 1.51 | 0.06 | yes |
| whole | whole | −376.8758 | −354.9650 | −1.134 | N–H 1.01, N–H 1.01, N–H 1.01 | N–Mn 2.06, H–Mn 2.56 | 1.52 | 0.03 | yes |
| whole | whole | −376.8746 | −354.9650 | −1.133 | N–H 1.01, N–H 1.01, N–H 1.01 | N–Mn 2.05, H–Cl 2.53 | 1.51 | 0.04 | yes |
| whole | whole | −376.7689 | −354.9650 | −1.027 | N–H 1.01, N–H 1.02, N–H 1.02 | N–Sr 2.66, H–Cl 2.88 | 2.01 | 0.09 | yes |
| whole | whole | −376.7658 | −354.9650 | −1.024 | N–H 1.01, N–H 1.01, N–H 1.02 | N–Sr 2.67, H–Cl 2.72 | 1.97 | 0.10 | yes |
| whole | whole | −376.5991 | −354.9650 | −0.857 | N–H 1.01, N–H 1.01, N–H 1.02 | H–Cl 2.38, N–Sr 2.72 | 0.98 | 0.18 | yes |
| whole | whole | −376.5924 | −354.9650 | −0.851 | N–H 1.01, N–H 1.01, N–H 1.02 | H–Cl 2.44, N–Sr 2.76 | 1.02 | 0.20 | yes |
| whole | whole | −376.5790 | −354.9650 | −0.837 | N–H 1.01, N–H 1.01, N–H 1.02 | H–Cl 2.58, N–Sr 2.73 | 0.98 | 0.18 | yes |
| whole | whole | −376.5580 | −354.9650 | −0.816 | N–H 1.01, N–H 1.01, N–H 1.01 | H–Cl 2.60, N–Sr 2.74 | 1.62 | 0.15 | yes |
| whole | whole | −376.5063 | −354.9650 | −0.764 | N–H 1.01, N–H 1.01, N–H 1.02 | N–Sr 2.63, H–Cl 2.80 | 1.85 | 0.05 | yes |
| whole | whole | −376.5050 | −354.9650 | −0.763 | N–H 1.01, N–H 1.01, N–H 1.02 | N–Sr 2.62, H–Cl 2.99 | 1.92 | 0.04 | yes |
| whole | whole | −376.3564 | −354.9650 | −0.615 | N–H 1.01, N–H 1.01, N–H 1.01 | N–Sr 2.62, H–Cl 2.77 | 1.45 | 0.04 | yes |
| whole | whole | −375.7396 | −354.9650 | 0.002 | N–H 1.01, N–H 1.01, N–H 1.01 | H–Cl 3.06, N–Cl 3.79 | 3.03 | 0.01 | yes |
| whole | whole | −375.7227 | −354.9650 | 0.019 | N–H 1.01, N–H 1.01, N–H 1.01 | H–Cl 3.41, N–Cl 4.02 | 3.66 | 0.02 | yes |

For the most strongly bound try, H₂O, E = −372.0609 − (−354.9650) − (−15.3019) = −1.794 eV.

### Result

| Molecule | PET-MAD (eV) | Closest contacts (Å) |
| --- | --- | --- |
| H₂O | −1.79 | H–Cl 2.33, O–Eu 2.34 |
| NH₃ | −1.79 | N–Eu 2.42, H–Eu 2.93 |
| CO₂ | −1.56 | O–Eu 2.49, C–Cl 3.02 |
| CO | −1.20 | C–Eu 2.47, O–Eu 3.60 |
| H₂O, split | −0.05 | H–Cl 1.35, O–Eu 2.01 |

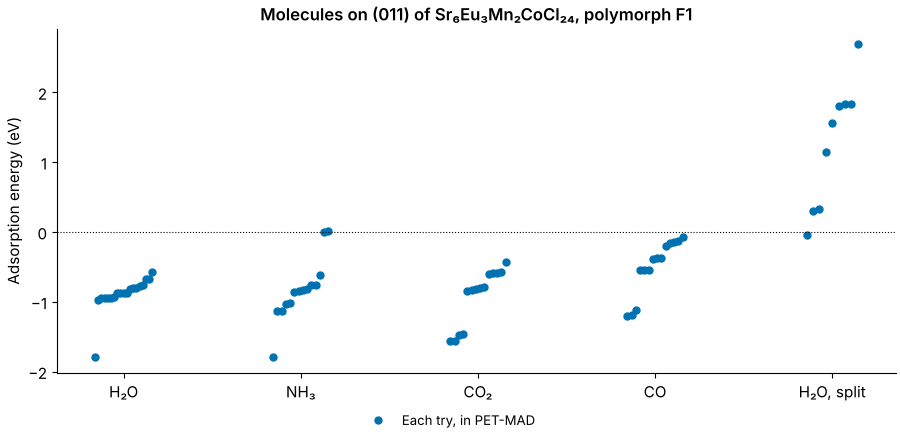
The adsorption energy at the end of each try that counts. Below zero the molecule is bound.

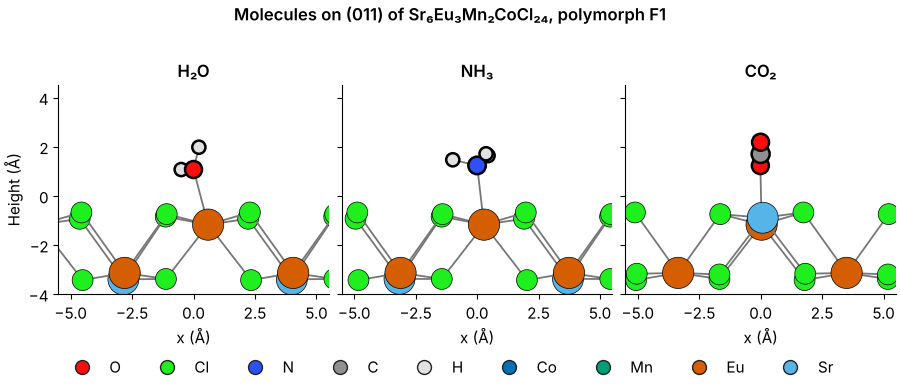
The geometries of the most strongly bound molecules in PET-MAD, seen along y, with a slice of the slab 7.2 Å deep. The molecule's atoms have heavy outlines and are drawn in front, and heights are from the face's outermost atom, which can lie outside the slice.

### Limits

These are static energies at 0 K for one molecule in each cell, with no zero-point energy or entropy. No barrier to splitting was calculated, and a search from random starts can miss the lowest site. Molecules with a spin, such as O₂, were left out, as PET-MAD has none. CO₂ was only started straight, and its lowest try stayed nearly so. Bent and bonded to the face, it might bind far more strongly. No try has a value in DFT, so these have no error bar.
